# Simulated properties of Na3Hg2HN6O19, polymorph S16

The nominal charges in Na3Hg2HN6O19 are Na +1, Hg +2, H +1, N +5 and O -2. A structure search gave the polymorphs and their orderings their names. “The learned potential” is the interatomic potential of that search. These logs supplement a report on the compound, whose other calculations supply the inputs that aren't derived here.

S16, an ordered state, as relaxed in r²SCAN+rVV10 with no U, in fractional coordinates:
P1; a 7.829, b 8.073, c 11.979, α 87.8, β 89.0, γ 89.1
Na 0.776 0.263 0.006
Na 0.174 0.838 0.995
Na 0.399 0.062 0.544
Na 0.081 0.582 0.549
Na 0.735 0.742 0.783
Na 0.129 0.556 0.245
Hg 0.885 0.988 0.539
Hg 0.350 0.357 0.801
Hg 0.461 0.066 0.224
Hg 0.630 0.484 0.241
H 0.027 0.823 0.685
H 0.756 0.197 0.263
N 0.174 0.875 0.357
N 0.872 0.656 0.033
N 0.208 0.012 0.785
N 0.666 0.175 0.746
N 0.450 0.728 0.644
N 0.371 0.380 0.432
N 0.902 0.317 0.446
N 0.633 0.779 0.375
N 0.108 0.222 0.153
N 0.559 0.919 0.999
N 0.370 0.494 0.033
N 0.984 0.428 0.795
O 0.494 0.282 0.413
O 0.917 0.333 0.546
O 0.014 0.342 0.124
O 0.604 0.928 0.397
O 0.693 0.983 0.029
O 0.292 0.562 0.952
O 0.330 0.729 0.577
O 0.006 0.342 0.880
O 0.951 0.694 0.118
O 0.055 0.776 0.379
O 0.800 0.095 0.757
O 0.254 0.078 0.873
O 0.206 0.096 0.694
O 0.595 0.233 0.835
O 0.274 0.844 0.276
O 0.742 0.565 0.042
O 0.625 0.746 0.271
O 0.858 0.172 0.410
O 0.427 0.924 0.064
O 0.223 0.249 0.224
O 0.844 0.473 0.760
O 0.371 0.566 0.124
O 0.354 0.511 0.373
O 0.529 0.860 0.658
O 0.118 0.474 0.735
O 0.497 0.599 0.697
O 0.925 0.428 0.374
O 0.266 0.345 0.509
O 0.669 0.673 0.446
O 0.090 0.083 0.116
O 0.445 0.357 0.022
O 0.544 0.849 0.911
O 0.932 0.790 0.638
O 0.679 0.235 0.204
O 0.597 0.203 0.655
O 0.195 0.999 0.413
O 0.165 0.864 0.790
O 0.920 0.708 0.939
Na has 6 to 8 O at 2.29–2.76 Å (uncounted ones from 2.78); Hg has 2 or 5 O at 1.99–2.59 Å (uncounted ones from 2.55); H has 1 O at 0.97–0.98 Å; N has 3 O at 1.21–1.31 Å.
By those neighbours, the Na polyhedra share corners with one another and form a three-dimensional network; the Hg polyhedra share corners with one another and form isolated groups; no two H share an anion; no two N share an anion. All the bonds between cations and anions together form a three-dimensional network.

A calculation below may use another cell or other axes, or relax the structure again.

## Thermal expansion and heat capacity of polymorph S16

The phonons here are calculated in the learned interatomic potential that was used for the structure search.

A harmonic crystal doesn't expand. A real one does because its frequencies change with strain, so that straining it can lower the phonons' free energy at the cost of some elastic energy. Two routes are taken. The first expands to first order about the static structure, which gives every direction. The second finds the least of the free energy over several volumes, which also gives the bulk modulus against temperature, but it keeps the static shape of the cell at each volume. Neither includes the change of frequency that the phonons' own amplitudes bring.

### Polymorph S16

The structure (P1, 62 atoms) was taken from DFT and relaxed again in the learned potential, since phonons need a structure at rest in the forces that are used. Its volume went from 12.199 to 12.411 Å³ per atom, a change of 1.7%, and the furthest that an atom moved within the cell was 0.103 Å. The conventional cell is then a = 7.898, b = 8.091 and c = 12.056 Å, with α = 87.7°, β = 88.8° and γ = 89.3°.

The force constants come from moving each of the 62 atoms of the primitive cell by ±0.02 Å along three axes, in a supercell of 3224 atoms whose shortest repeat is 36.0 Å. On a mesh of 8×8×4 wave vectors, which avoids Γ, the frequencies reach 109.55 THz and average 16.43 THz. The lowest is 0.02 THz, so none on this mesh is imaginary.

The softest interpolated modes were calculated again in supercells that hold their wave vectors, which are given in the conventional cell's reciprocal axes.

| q | Atoms in the supercell | Lowest mode as interpolated (THz) | Calculated directly (THz) |
| --- | --- | --- | --- |
| (−1/19, −1/19, −2/19) | 1178 | 0.09i | 0.17 |
| (0, 1/8, 1/8) | 496 | 0.14i | 0.27 |

The mesh's modes are spread as follows, per atom of the crystal. Each mode is divided among the elements by their shares of its kinetic energy.

| Frequency (THz) | All | H | N | O | Na | Hg |
| --- | --- | --- | --- | --- | --- | --- |
| 0.00 to 3.65 | 0.7339 | 0.0007 | 0.0722 | 0.4232 | 0.0722 | 0.1656 |
| 3.65 to 7.30 | 0.8145 | 0.0024 | 0.0502 | 0.5573 | 0.1877 | 0.0170 |
| 7.30 to 10.96 | 0.1452 | 0.0012 | 0.0108 | 0.0964 | 0.0300 | 0.0068 |
| 10.96 to 14.61 | 0.0161 | 0.0004 | 0.0002 | 0.0140 | 0.0000 | 0.0015 |
| 14.61 to 18.26 | 0.0323 | 0.0013 | 0.0002 | 0.0286 | 0.0000 | 0.0022 |
| 18.26 to 21.91 | 0.1613 | 0.0143 | 0.0088 | 0.1381 | 0.0000 | 0.0000 |
| 21.91 to 25.56 | 0.4516 | 0.0158 | 0.1623 | 0.2730 | 0.0002 | 0.0003 |
| 29.22 to 32.87 | 0.2097 | 0.0151 | 0.0098 | 0.1847 | 0.0000 | 0.0000 |
| 32.87 to 36.52 | 0.0161 | 0.0149 | 0.0002 | 0.0010 | 0.0000 | 0.0000 |
| 36.52 to 40.17 | 0.0641 | 0.0001 | 0.0409 | 0.0231 | 0.0000 | 0.0000 |
| 40.17 to 43.82 | 0.1878 | 0.0003 | 0.1310 | 0.0564 | 0.0000 | 0.0000 |
| 43.82 to 47.48 | 0.1322 | 0.0001 | 0.0919 | 0.0401 | 0.0000 | 0.0000 |
| 47.48 to 51.13 | 0.0030 | 0.0000 | 0.0021 | 0.0009 | 0.0000 | 0.0000 |
| 102.26 to 105.91 | 0.0161 | 0.0152 | 0.0000 | 0.0010 | 0.0000 | 0.0000 |
| 105.91 to 109.56 | 0.0161 | 0.0152 | 0.0000 | 0.0009 | 0.0000 | 0.0000 |

#### Heat capacity and entropy

With x = hν/kT, a mode adds k·x²eˣ/(eˣ − 1)² to the heat capacity, k[x/(eˣ − 1) − ln(1 − e⁻ˣ)] to the entropy, and hν/2 + kT ln(1 − e⁻ˣ) to the free energy. These are averaged over the mesh, and given per atom. The mean square frequency is 565.33 THz², which corresponds to a Debye temperature of (h/k)·√(5⟨ν²⟩/3) = 1473 K.

| T (K) | Free energy (meV) | Energy (meV) | Entropy (k) | Cv (k) | Cv (J/(g K)) |
| --- | --- | --- | --- | --- | --- |
| 0 | 101.93 | 101.93 | 0.0000 | 0.0000 | 0.0000 |
| 30 | 101.78 | 102.24 | 0.1784 | 0.3331 | 0.0999 |
| 40 | 101.57 | 102.60 | 0.2974 | 0.5026 | 0.1508 |
| 50 | 101.26 | 103.10 | 0.4272 | 0.6643 | 0.1993 |
| 75 | 99.98 | 104.91 | 0.7621 | 0.9893 | 0.2968 |
| 100 | 97.99 | 107.29 | 1.0785 | 1.2057 | 0.3617 |
| 125 | 95.36 | 110.05 | 1.3642 | 1.3522 | 0.4057 |
| 150 | 92.14 | 113.09 | 1.6208 | 1.4615 | 0.4384 |
| 200 | 84.17 | 119.77 | 2.0658 | 1.6348 | 0.4904 |
| 250 | 74.43 | 127.14 | 2.4471 | 1.7858 | 0.5357 |
| 300 | 63.14 | 135.14 | 2.7851 | 1.9236 | 0.5771 |
| 350 | 50.47 | 143.70 | 3.0911 | 2.0479 | 0.6144 |
| 400 | 36.54 | 152.77 | 3.3719 | 2.1583 | 0.6475 |
| 450 | 21.44 | 162.28 | 3.6319 | 2.2549 | 0.6764 |
| 500 | 5.27 | 172.18 | 3.8739 | 2.3387 | 0.7016 |
| 600 | −30.05 | 192.94 | 4.3128 | 2.4735 | 0.7420 |
| 700 | −68.92 | 214.71 | 4.7020 | 2.5739 | 0.7721 |
| 800 | −110.97 | 237.23 | 5.0508 | 2.6494 | 0.7948 |
| 900 | −155.87 | 260.32 | 5.3664 | 2.7072 | 0.8121 |
| 1000 | −203.37 | 283.85 | 5.6540 | 2.7522 | 0.8256 |

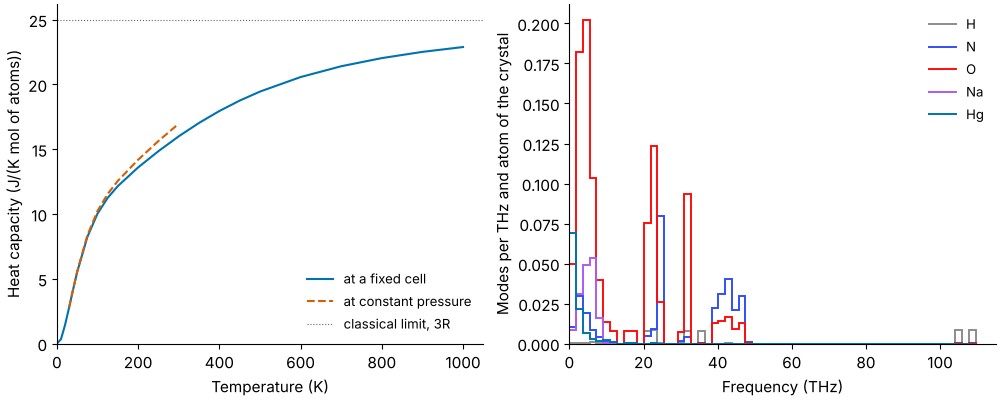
The lattice's heat capacity in S16 (left), and the density of the phonons from which it comes, divided among the elements by their shares of each mode's kinetic energy (right). The curve at constant pressure ends before the strain from warming passes 1.7% in the mean or 3% in one direction.

#### Stiffness

The cell was strained by ±0.6% in each of the six Voigt directions, with shears as engineering strains, and its atoms were relaxed each time. x, y and z are the Cartesian axes in which the conventional cell's unit vectors are a = (1.000, 0.000, 0.000), b = (0.012, 1.000, 0.000), c = (0.021, 0.040, 0.999). Stresses are in GPa, and positive in tension.

| Strain | xx | yy | zz | yz | xz | xy | Energy (meV/atom) | Largest shift (Å) |
| --- | --- | --- | --- | --- | --- | --- | --- | --- |
| +xx | 0.168 | 0.117 | 0.100 | 0.003 | −0.002 | 0.006 | 0.039 | 0.023 |
| −xx | −0.176 | −0.123 | −0.105 | −0.004 | 0.002 | −0.006 | 0.041 | 0.022 |
| +yy | 0.116 | 0.219 | 0.111 | −0.007 | 0.011 | 0.014 | 0.051 | 0.029 |
| −yy | −0.123 | −0.231 | −0.120 | 0.004 | −0.011 | −0.013 | 0.053 | 0.028 |
| +zz | 0.100 | 0.113 | 0.207 | −0.002 | −0.006 | 0.008 | 0.048 | 0.021 |
| −zz | −0.108 | −0.118 | −0.215 | 0.004 | 0.005 | −0.008 | 0.048 | 0.021 |
| +yz | 0.003 | −0.007 | −0.003 | 0.055 | −0.002 | 0.001 | 0.012 | 0.019 |
| −yz | −0.006 | 0.006 | 0.006 | −0.053 | −0.001 | −0.001 | 0.014 | 0.024 |
| +xz | −0.003 | 0.010 | −0.009 | −0.002 | 0.063 | 0.003 | 0.015 | 0.020 |
| −xz | 0.002 | −0.012 | 0.005 | 0.000 | −0.064 | −0.002 | 0.015 | 0.019 |
| +xy | 0.005 | 0.013 | 0.007 | 0.001 | 0.002 | 0.066 | 0.015 | 0.010 |
| −xy | −0.007 | −0.014 | −0.008 | −0.001 | −0.002 | −0.065 | 0.015 | 0.010 |

Each column of the stiffness is the difference between two such stresses over 0.012. So C₁₁ = (0.168 − (−0.176))/0.012 = 28.7 GPa. Making the matrix symmetric and giving it the relaxed structure's symmetry changes no entry by more than 0.2 GPa.

| C (GPa) | xx | yy | zz | yz | xz | xy |
| --- | --- | --- | --- | --- | --- | --- |
| xx | 28.7 | 19.9 | 17.2 | 0.7 | −0.4 | 1.0 |
| yy | 19.9 | 37.5 | 19.2 | −1.0 | 1.9 | 2.3 |
| zz | 17.2 | 19.2 | 35.2 | −0.6 | −1.1 | 1.3 |
| yz | 0.7 | −1.0 | −0.6 | 9.0 | −0.1 | 0.2 |
| xz | −0.4 | 1.9 | −1.1 | −0.1 | 10.5 | 0.3 |
| xy | 1.0 | 2.3 | 1.3 | 0.2 | 0.3 | 10.9 |

Its least eigenvalue is 8.5 GPa, so it resists every strain. Its inverse is the compliance S, and one over the sum of S's upper left nine entries is the static bulk modulus under even pressure, 23.1 GPa.

#### Grüneisen parameters

The force constants were calculated again in each of the twelve strained cells. A mode with eigenvector e and angular frequency ω then has γᵢ = −⟨e|∂D/∂εᵢ|e⟩/(2ω²) = −∂ln ω/∂εᵢ, where D is the dynamical matrix, and its volume parameter is the mean of γ along x, y and z. The optical modes at Γ are these. Modes within 0.005 THz share their mean. No separate long-range electric term is added to the phonons, so the splitting of longitudinal from transverse optical modes is missing at Γ and rough near it.

| Mode | THz | Mostly | γ xx | γ yy | γ zz | γ volume |
| --- | --- | --- | --- | --- | --- | --- |
| 4 | 0.81 | Hg 66% | 6.42 | −2.16 | 6.11 | 3.45 |
| 5 | 0.91 | Hg 59% | 5.71 | −4.86 | 3.90 | 1.58 |
| 6 | 1.10 | Hg 65% | 1.87 | 0.98 | 1.98 | 1.61 |
| 7 | 1.12 | Hg 71% | 2.55 | −1.02 | 1.79 | 1.11 |
| 8 | 1.20 | Hg 74% | 1.86 | 0.03 | 1.88 | 1.26 |
| 9 | 1.26 | Hg 57% | 2.55 | 0.91 | 2.80 | 2.09 |
| 10 | 1.33 | Hg 64% | 0.40 | 2.21 | 1.75 | 1.45 |
| 11 | 1.38 | Hg 53% | 2.38 | 2.67 | 3.09 | 2.71 |
| 12 | 1.49 | O 49% | 0.51 | 1.39 | 0.26 | 0.72 |
| 13 | 1.60 | O 59% | 2.14 | 3.71 | 2.43 | 2.76 |
| 14 | 1.64 | O 63% | 2.09 | −0.14 | 0.93 | 0.96 |
| 15 | 1.69 | O 53% | −0.47 | 2.08 | 0.55 | 0.72 |
| 16 | 1.79 | O 56% | 4.43 | −1.80 | 3.64 | 2.09 |
| 17 | 1.87 | O 56% | 1.61 | −0.05 | 0.88 | 0.81 |
| 18 | 1.97 | O 53% | 1.80 | 0.83 | 1.18 | 1.27 |
| 19 | 1.99 | O 65% | 2.72 | 0.72 | 1.74 | 1.73 |
| 20 | 2.11 | O 66% | 1.30 | 1.57 | 2.50 | 1.79 |
| 21 | 2.12 | O 69% | 2.81 | 1.82 | 0.86 | 1.83 |
| 22 | 2.20 | O 65% | 1.30 | 1.56 | 1.65 | 1.51 |
| 23 | 2.23 | O 66% | 1.91 | 1.35 | 1.51 | 1.59 |
| 24 | 2.36 | O 67% | 1.82 | 1.48 | 2.05 | 1.78 |
| 25 | 2.36 | O 67% | 1.91 | 1.86 | 1.46 | 1.74 |
| 26 | 2.41 | O 67% | 2.90 | 0.04 | 1.35 | 1.43 |
| 27 | 2.51 | O 73% | 2.57 | 2.24 | 2.39 | 2.40 |
| 28 | 2.63 | O 73% | 1.17 | 1.63 | 1.14 | 1.31 |
| 29 | 2.70 | O 70% | 2.02 | 0.69 | 1.84 | 1.52 |
| 30 | 2.78 | O 76% | 1.65 | 1.38 | 2.58 | 1.87 |
| 31 | 2.86 | O 69% | 0.97 | 0.65 | 1.32 | 0.98 |
| 32 | 2.94 | O 70% | 1.60 | 0.41 | 1.66 | 1.22 |
| 33 | 3.00 | O 71% | 1.12 | 2.24 | 1.84 | 1.73 |
| 34 | 3.05 | O 61% | 1.20 | 0.59 | 1.77 | 1.19 |
| 35 | 3.07 | O 75% | 1.22 | 0.60 | 0.93 | 0.92 |
| 36 | 3.17 | O 68% | 1.45 | 1.38 | 1.16 | 1.33 |
| 37 | 3.18 | O 63% | 2.13 | 0.93 | 1.47 | 1.51 |
| 38 | 3.23 | O 73% | 1.63 | 1.74 | 1.97 | 1.78 |
| 39 | 3.30 | O 72% | 1.85 | 0.73 | 1.37 | 1.32 |
| 40 | 3.34 | O 67% | 1.45 | 1.49 | 1.19 | 1.37 |
| 41 | 3.42 | O 61% | 1.05 | 1.64 | 1.33 | 1.34 |
| 42 | 3.49 | O 70% | 0.88 | 0.61 | 2.08 | 1.19 |
| 43 | 3.51 | O 71% | 2.19 | 2.02 | 1.61 | 1.94 |
| 44 | 3.57 | O 73% | 1.94 | 2.05 | 1.86 | 1.95 |
| 45 | 3.59 | O 71% | 1.61 | 1.23 | 1.97 | 1.60 |
| 46 | 3.66 | O 78% | 1.88 | 2.11 | 1.40 | 1.80 |
| 47 | 3.69 | O 78% | 1.12 | 1.94 | 1.29 | 1.45 |
| 48 | 3.71 | O 79% | 2.26 | 1.52 | 1.55 | 1.78 |
| 49 | 3.74 | O 77% | 2.00 | 1.76 | 1.37 | 1.71 |
| 50 | 3.78 | O 75% | 1.94 | 0.74 | 1.49 | 1.39 |
| 51 | 3.81 | O 78% | 1.83 | 1.58 | 1.34 | 1.58 |
| 52 | 3.88 | O 71% | 1.23 | 1.30 | 1.97 | 1.50 |
| 53 | 4.03 | O 76% | 1.15 | 1.19 | 1.32 | 1.22 |
| 54 | 4.03 | O 76% | 1.15 | 1.19 | 1.32 | 1.22 |
| 55 | 4.10 | O 72% | 1.31 | 1.34 | 1.47 | 1.37 |
| 56 | 4.15 | O 62% | 1.24 | 2.08 | 1.08 | 1.46 |
| 57 | 4.22 | O 72% | 0.70 | 1.04 | 1.47 | 1.07 |
| 58 | 4.25 | O 65% | 2.21 | 1.28 | 1.37 | 1.62 |
| 59 | 4.29 | O 64% | 1.49 | 1.10 | 1.02 | 1.21 |
| 60 | 4.35 | O 72% | 1.39 | 1.37 | 1.41 | 1.39 |
| 61 | 4.43 | O 75% | 1.23 | 1.85 | 1.06 | 1.38 |
| 62 | 4.46 | O 74% | 1.42 | 1.52 | 1.29 | 1.41 |
| 63 | 4.55 | O 80% | 1.00 | 1.55 | 1.33 | 1.29 |
| 64 | 4.57 | O 73% | 1.23 | 1.39 | 1.24 | 1.28 |
| 65 | 4.63 | O 82% | 1.50 | 1.33 | 1.10 | 1.31 |
| 66 | 4.71 | O 69% | 1.58 | 1.06 | 1.34 | 1.33 |
| 67 | 4.78 | O 58% | 1.96 | 2.03 | 1.92 | 1.97 |
| 68 | 4.88 | O 79% | 0.94 | 1.63 | 0.94 | 1.17 |
| 69 | 4.93 | O 76% | 1.40 | 1.70 | 1.51 | 1.53 |
| 70 | 4.98 | O 70% | 1.17 | 0.80 | 1.66 | 1.21 |
| 71 | 5.01 | O 72% | 1.41 | 1.10 | 1.58 | 1.36 |
| 72 | 5.07 | O 76% | 1.07 | 1.15 | 1.04 | 1.08 |
| 73 | 5.14 | O 73% | 1.64 | 0.71 | 1.41 | 1.25 |
| 74 | 5.22 | O 76% | 1.66 | 1.58 | 1.33 | 1.53 |
| 75 | 5.27 | O 70% | 1.73 | 1.23 | 1.38 | 1.45 |
| 76 | 5.42 | O 73% | 1.38 | 1.40 | 1.46 | 1.41 |
| 77 | 5.47 | O 79% | 1.26 | 1.12 | 0.90 | 1.10 |
| 78 | 5.51 | O 76% | 1.48 | 1.27 | 0.95 | 1.24 |
| 79 | 5.56 | O 71% | 1.19 | 1.04 | 1.38 | 1.21 |
| 80 | 5.68 | O 74% | 1.59 | 1.49 | 1.14 | 1.41 |
| 81 | 5.71 | O 72% | 1.21 | 1.23 | 1.47 | 1.30 |
| 82 | 5.74 | O 56% | 1.05 | 1.20 | 1.78 | 1.34 |
| 83 | 5.81 | O 66% | 1.37 | 1.40 | 1.24 | 1.34 |
| 84 | 5.83 | O 73% | 1.43 | 1.65 | 1.26 | 1.45 |
| 85 | 5.97 | O 58% | 1.23 | 1.16 | 1.48 | 1.29 |
| 86 | 6.06 | O 48% | 1.62 | 1.63 | 1.36 | 1.54 |
| 87 | 6.17 | O 59% | 1.69 | 1.33 | 1.73 | 1.58 |
| 88 | 6.24 | O 58% | 1.48 | 1.63 | 1.49 | 1.53 |
| 89 | 6.30 | O 64% | 1.67 | 1.41 | 1.70 | 1.59 |
| 90 | 6.38 | O 68% | 1.83 | 1.59 | 1.82 | 1.75 |
| 91 | 6.47 | O 52% | 1.88 | 1.77 | 1.77 | 1.81 |
| 92 | 6.66 | O 58% | 1.82 | 1.87 | 1.62 | 1.77 |
| 93 | 6.75 | O 60% | 1.86 | 2.14 | 1.27 | 1.76 |
| 94 | 6.94 | Na 65% | 2.04 | 1.53 | 2.06 | 1.88 |
| 95 | 7.03 | Na 54% | 1.37 | 1.03 | 1.91 | 1.44 |
| 96 | 7.16 | O 77% | 1.54 | 0.89 | 2.31 | 1.58 |
| 97 | 7.35 | Na 52% | 1.90 | 1.88 | 1.49 | 1.76 |
| 98 | 7.89 | O 48% | 1.45 | 1.43 | 1.01 | 1.30 |
| 99 | 8.09 | O 68% | 0.98 | 0.71 | 0.79 | 0.83 |
| 100 | 8.56 | O 70% | 1.42 | 1.28 | 1.13 | 1.28 |
| 101 | 8.81 | O 78% | 0.38 | 0.78 | 0.56 | 0.57 |
| 102 | 8.92 | O 77% | 1.60 | 1.72 | 0.76 | 1.36 |
| 103 | 8.99 | O 71% | 1.09 | 1.15 | 0.89 | 1.04 |
| 104 | 9.48 | O 71% | 0.79 | −0.04 | 0.11 | 0.29 |
| 105 | 9.94 | O 77% | 0.11 | 0.36 | −0.18 | 0.09 |
| 106 | 11.02 | O 87% | 0.41 | 1.61 | 0.88 | 0.97 |
| 107 | 15.11 | O 89% | −0.09 | 0.46 | −0.11 | 0.09 |
| 108 | 18.17 | O 89% | 0.13 | 0.42 | −0.02 | 0.18 |
| 109 | 21.18 | H 82% | 0.52 | 1.29 | 0.88 | 0.90 |
| 110 | 21.43 | O 94% | 0.07 | −0.01 | 0.01 | 0.02 |
| 111 | 21.49 | O 93% | 0.08 | −0.02 | −0.01 | 0.02 |
| 112 | 21.51 | O 93% | 0.14 | 0.12 | 0.10 | 0.12 |
| 113 | 21.62 | O 93% | 0.01 | 0.09 | 0.08 | 0.06 |
| 114 | 21.66 | O 93% | 0.04 | 0.05 | 0.07 | 0.05 |
| 115 | 21.67 | O 93% | 0.03 | 0.06 | 0.09 | 0.06 |
| 116 | 21.76 | O 94% | 0.00 | 0.05 | 0.12 | 0.06 |
| 117 | 21.77 | O 94% | 0.05 | 0.02 | 0.14 | 0.07 |
| 118 | 21.80 | O 94% | 0.07 | 0.04 | 0.13 | 0.08 |
| 119 | 21.92 | O 95% | 0.03 | 0.10 | 0.14 | 0.09 |
| 120 | 21.95 | O 92% | 0.09 | 0.04 | 0.17 | 0.10 |
| 121 | 21.99 | O 93% | 0.11 | 0.07 | 0.13 | 0.10 |
| 122 | 22.31 | O 93% | 0.11 | 0.14 | −0.03 | 0.08 |
| 123 | 22.43 | O 93% | 0.08 | 0.17 | 0.05 | 0.10 |
| 124 | 22.50 | O 94% | 0.11 | 0.09 | 0.13 | 0.11 |
| 125 | 22.53 | O 93% | 0.06 | 0.16 | 0.09 | 0.10 |
| 126 | 22.57 | O 94% | 0.09 | 0.09 | 0.10 | 0.09 |
| 127 | 22.67 | O 79% | 0.09 | 0.23 | 0.09 | 0.14 |
| 128 | 22.72 | O 91% | 0.11 | 0.21 | 0.11 | 0.15 |
| 129 | 22.93 | H 66% | 0.05 | 0.63 | 0.01 | 0.23 |
| 130 | 23.00 | O 89% | 0.13 | 0.13 | 0.07 | 0.11 |
| 131 | 23.04 | O 92% | 0.02 | 0.27 | 0.06 | 0.12 |
| 132 | 23.23 | O 94% | 0.19 | 0.09 | 0.18 | 0.15 |
| 133 | 23.26 | O 84% | 0.08 | 0.19 | 0.08 | 0.12 |
| 134 | 23.30 | O 91% | 0.19 | −0.01 | 0.07 | 0.08 |
| 135 | 24.24 | N 75% | −0.01 | 0.01 | 0.05 | 0.01 |
| 136 | 24.34 | N 64% | 0.02 | 0.04 | 0.01 | 0.03 |
| 137 | 24.38 | N 77% | −0.01 | 0.11 | 0.04 | 0.05 |
| 138 | 24.44 | N 77% | 0.02 | 0.09 | 0.04 | 0.05 |
| 139 | 24.63 | N 76% | 0.08 | 0.03 | 0.03 | 0.05 |
| 140 | 24.65 | N 77% | 0.07 | 0.05 | 0.02 | 0.05 |
| 141 | 24.85 | N 77% | 0.03 | −0.01 | 0.02 | 0.01 |
| 142 | 24.91 | N 76% | −0.02 | −0.01 | 0.09 | 0.02 |
| 143 | 24.93 | N 76% | 0.05 | 0.02 | 0.03 | 0.03 |
| 144 | 24.96 | N 76% | 0.01 | 0.01 | 0.01 | 0.01 |
| 145 | 25.09 | N 76% | 0.00 | 0.03 | 0.05 | 0.02 |
| 146 | 25.14 | N 77% | 0.01 | 0.03 | 0.02 | 0.02 |
| 147 | 30.86 | O 83% | 0.32 | 0.24 | 0.27 | 0.28 |
| 148 | 31.08 | O 86% | 0.08 | 0.15 | 0.24 | 0.16 |
| 149 | 31.10 | O 87% | 0.05 | 0.23 | 0.28 | 0.19 |
| 150 | 31.32 | O 93% | 0.11 | −0.02 | 0.27 | 0.12 |
| 151 | 31.83 | O 93% | 0.14 | 0.16 | 0.07 | 0.13 |
| 152 | 32.10 | O 62% | 0.11 | 0.14 | 0.10 | 0.12 |
| 153 | 32.22 | H 57% | 0.12 | 0.13 | 0.07 | 0.11 |
| 154 | 32.38 | O 99% | 0.09 | 0.04 | 0.13 | 0.09 |
| 155 | 32.39 | O 100% | 0.07 | 0.08 | 0.06 | 0.07 |
| 156 | 32.40 | O 100% | 0.05 | 0.06 | 0.07 | 0.06 |
| 157 | 32.45 | O 100% | 0.05 | 0.07 | 0.06 | 0.06 |
| 158 | 32.58 | O 100% | 0.10 | 0.16 | 0.09 | 0.12 |
| 159 | 32.63 | O 99% | 0.10 | 0.05 | 0.06 | 0.07 |
| 160 | 34.92 | H 92% | 0.08 | −0.39 | 0.15 | −0.06 |
| 161 | 38.64 | N 69% | −0.04 | 0.25 | 0.05 | 0.09 |
| 162 | 39.54 | N 62% | 0.06 | 0.13 | 0.14 | 0.11 |
| 163 | 39.90 | N 63% | 0.12 | 0.11 | 0.10 | 0.11 |
| 164 | 40.07 | N 60% | 0.13 | 0.14 | 0.13 | 0.13 |
| 165 | 40.18 | N 64% | 0.10 | 0.13 | 0.11 | 0.11 |
| 166 | 40.58 | N 67% | 0.12 | 0.11 | 0.13 | 0.12 |
| 167 | 41.35 | N 71% | 0.09 | 0.00 | 0.22 | 0.10 |
| 168 | 41.52 | N 71% | 0.09 | 0.19 | 0.04 | 0.11 |
| 169 | 41.64 | N 71% | 0.10 | 0.10 | 0.04 | 0.08 |
| 170 | 41.96 | N 71% | 0.11 | 0.06 | 0.04 | 0.07 |
| 171 | 42.37 | N 71% | 0.06 | 0.06 | 0.02 | 0.05 |
| 172 | 42.68 | N 71% | 0.11 | 0.13 | 0.06 | 0.10 |
| 173 | 42.82 | N 71% | 0.05 | 0.11 | 0.10 | 0.09 |
| 174 | 43.11 | N 70% | 0.09 | 0.11 | 0.11 | 0.10 |
| 175 | 43.51 | N 70% | 0.09 | 0.07 | 0.03 | 0.07 |
| 176 | 43.75 | N 71% | 0.08 | 0.10 | 0.18 | 0.12 |
| 177 | 43.96 | N 70% | 0.10 | 0.10 | 0.06 | 0.09 |
| 178 | 44.17 | N 70% | 0.12 | 0.17 | 0.15 | 0.15 |
| 179 | 45.15 | N 69% | −0.10 | 0.03 | 0.05 | 0.00 |
| 180 | 45.79 | N 69% | 0.08 | 0.09 | 0.02 | 0.06 |
| 181 | 46.03 | N 69% | 0.07 | 0.03 | −0.01 | 0.03 |
| 182 | 46.16 | N 70% | 0.09 | −0.04 | −0.02 | 0.01 |
| 183 | 46.79 | N 70% | 0.07 | 0.01 | −0.01 | 0.02 |
| 184 | 47.50 | N 69% | 0.04 | 0.04 | 0.00 | 0.02 |
| 185 | 104.78 | H 94% | −0.04 | −0.09 | −0.03 | −0.06 |
| 186 | 109.49 | H 94% | −0.06 | −0.12 | −0.07 | −0.08 |

Over the whole mesh, with the branches numbered by frequency at each wave vector:

| Branch | Range (THz) | Mean γ | Its standard deviation | Heat capacity at 300 K (k) | Mostly |
| --- | --- | --- | --- | --- | --- |
| 1 | 0.02 to 0.79 | 1.69 | 1.52 | 0.991 | Hg 55% |
| 2 | 0.15 to 0.87 | 1.56 | 0.71 | 0.999 | Hg 57% |
| 3 | 0.33 to 0.92 | 1.87 | 0.63 | 0.999 | Hg 61% |
| 4 | 0.77 to 0.98 | 1.71 | 0.54 | 0.998 | Hg 60% |
| 5 | 0.88 to 1.05 | 1.63 | 0.49 | 0.998 | Hg 63% |
| 6 | 0.95 to 1.11 | 1.58 | 0.49 | 0.998 | Hg 64% |
| 7 | 1.04 to 1.18 | 1.56 | 0.36 | 0.997 | Hg 65% |
| 8 | 1.13 to 1.26 | 1.58 | 0.38 | 0.997 | Hg 63% |
| 9 | 1.21 to 1.33 | 1.46 | 0.31 | 0.997 | Hg 61% |
| 10 | 1.28 to 1.42 | 1.63 | 0.27 | 0.996 | Hg 60% |
| 11 | 1.35 to 1.48 | 1.64 | 0.26 | 0.996 | Hg 57% |
| 12 | 1.45 to 1.57 | 1.48 | 0.28 | 0.995 | O 45% |
| 13 | 1.54 to 1.67 | 1.75 | 0.34 | 0.995 | O 55% |
| 14 | 1.61 to 1.75 | 1.56 | 0.35 | 0.994 | O 59% |
| 15 | 1.69 to 1.83 | 1.54 | 0.39 | 0.993 | O 59% |
| 16 | 1.77 to 1.89 | 1.61 | 0.31 | 0.993 | O 59% |
| 17 | 1.81 to 1.97 | 1.56 | 0.29 | 0.992 | O 61% |
| 18 | 1.87 to 2.00 | 1.70 | 0.32 | 0.992 | O 62% |
| 19 | 1.93 to 2.04 | 1.71 | 0.32 | 0.991 | O 64% |
| 20 | 1.99 to 2.12 | 1.80 | 0.30 | 0.991 | O 64% |
| 21 | 2.05 to 2.19 | 1.77 | 0.28 | 0.990 | O 64% |
| 22 | 2.09 to 2.24 | 1.72 | 0.32 | 0.990 | O 66% |
| 23 | 2.19 to 2.30 | 1.65 | 0.27 | 0.989 | O 68% |
| 24 | 2.27 to 2.38 | 1.70 | 0.23 | 0.989 | O 68% |
| 25 | 2.34 to 2.46 | 1.57 | 0.23 | 0.988 | O 68% |
| 26 | 2.42 to 2.52 | 1.59 | 0.26 | 0.987 | O 69% |
| 27 | 2.48 to 2.59 | 1.69 | 0.26 | 0.986 | O 71% |
| 28 | 2.54 to 2.65 | 1.60 | 0.26 | 0.986 | O 70% |
| 29 | 2.61 to 2.74 | 1.61 | 0.30 | 0.985 | O 72% |
| 30 | 2.66 to 2.79 | 1.60 | 0.27 | 0.984 | O 71% |
| 31 | 2.74 to 2.87 | 1.52 | 0.23 | 0.983 | O 71% |
| 32 | 2.82 to 2.92 | 1.34 | 0.27 | 0.983 | O 72% |
| 33 | 2.88 to 3.01 | 1.33 | 0.22 | 0.982 | O 72% |
| 34 | 2.90 to 3.05 | 1.34 | 0.19 | 0.981 | O 70% |
| 35 | 3.01 to 3.11 | 1.39 | 0.16 | 0.980 | O 70% |
| 36 | 3.05 to 3.18 | 1.46 | 0.18 | 0.980 | O 70% |
| 37 | 3.11 to 3.22 | 1.45 | 0.18 | 0.979 | O 70% |
| 38 | 3.15 to 3.28 | 1.46 | 0.17 | 0.978 | O 69% |
| 39 | 3.22 to 3.34 | 1.46 | 0.17 | 0.977 | O 71% |
| 40 | 3.28 to 3.38 | 1.48 | 0.18 | 0.977 | O 71% |
| 41 | 3.33 to 3.44 | 1.53 | 0.17 | 0.976 | O 72% |
| 42 | 3.38 to 3.49 | 1.50 | 0.16 | 0.975 | O 71% |
| 43 | 3.43 to 3.54 | 1.52 | 0.18 | 0.974 | O 72% |
| 44 | 3.50 to 3.59 | 1.51 | 0.17 | 0.974 | O 72% |
| 45 | 3.57 to 3.65 | 1.50 | 0.16 | 0.973 | O 72% |
| 46 | 3.60 to 3.70 | 1.49 | 0.17 | 0.972 | O 72% |
| 47 | 3.65 to 3.76 | 1.52 | 0.13 | 0.971 | O 72% |
| 48 | 3.70 to 3.81 | 1.52 | 0.14 | 0.971 | O 72% |
| 49 | 3.74 to 3.86 | 1.47 | 0.16 | 0.970 | O 73% |
| 50 | 3.77 to 3.89 | 1.47 | 0.14 | 0.969 | O 73% |
| 51 | 3.80 to 3.95 | 1.46 | 0.14 | 0.968 | O 73% |
| 52 | 3.89 to 4.01 | 1.48 | 0.16 | 0.967 | O 73% |
| 53 | 3.96 to 4.06 | 1.43 | 0.13 | 0.966 | O 75% |
| 54 | 4.02 to 4.10 | 1.44 | 0.16 | 0.966 | O 75% |
| 55 | 4.07 to 4.15 | 1.38 | 0.11 | 0.965 | O 74% |
| 56 | 4.12 to 4.21 | 1.42 | 0.14 | 0.964 | O 72% |
| 57 | 4.19 to 4.28 | 1.38 | 0.14 | 0.963 | O 72% |
| 58 | 4.24 to 4.33 | 1.32 | 0.12 | 0.962 | O 73% |
| 59 | 4.29 to 4.39 | 1.31 | 0.14 | 0.961 | O 73% |
| 60 | 4.33 to 4.44 | 1.38 | 0.12 | 0.960 | O 73% |
| 61 | 4.39 to 4.50 | 1.38 | 0.12 | 0.959 | O 72% |
| 62 | 4.44 to 4.56 | 1.36 | 0.12 | 0.958 | O 72% |
| 63 | 4.48 to 4.60 | 1.36 | 0.13 | 0.957 | O 73% |
| 64 | 4.55 to 4.67 | 1.40 | 0.13 | 0.956 | O 74% |
| 65 | 4.61 to 4.74 | 1.41 | 0.10 | 0.955 | O 73% |
| 66 | 4.67 to 4.79 | 1.46 | 0.11 | 0.954 | O 72% |
| 67 | 4.75 to 4.84 | 1.51 | 0.16 | 0.952 | O 68% |
| 68 | 4.80 to 4.93 | 1.44 | 0.11 | 0.951 | O 68% |
| 69 | 4.87 to 4.98 | 1.35 | 0.12 | 0.950 | O 72% |
| 70 | 4.93 to 5.04 | 1.28 | 0.10 | 0.949 | O 73% |
| 71 | 5.00 to 5.11 | 1.26 | 0.13 | 0.947 | O 73% |
| 72 | 5.07 to 5.17 | 1.23 | 0.14 | 0.946 | O 73% |
| 73 | 5.14 to 5.23 | 1.18 | 0.12 | 0.945 | O 74% |
| 74 | 5.21 to 5.29 | 1.34 | 0.14 | 0.943 | O 76% |
| 75 | 5.25 to 5.37 | 1.38 | 0.13 | 0.942 | O 74% |
| 76 | 5.32 to 5.44 | 1.30 | 0.12 | 0.941 | O 72% |
| 77 | 5.39 to 5.50 | 1.29 | 0.09 | 0.939 | O 74% |
| 78 | 5.47 to 5.57 | 1.35 | 0.07 | 0.938 | O 74% |
| 79 | 5.52 to 5.64 | 1.40 | 0.11 | 0.936 | O 71% |
| 80 | 5.59 to 5.70 | 1.27 | 0.10 | 0.935 | O 72% |
| 81 | 5.63 to 5.75 | 1.32 | 0.10 | 0.934 | O 70% |
| 82 | 5.72 to 5.81 | 1.27 | 0.12 | 0.932 | O 67% |
| 83 | 5.79 to 5.90 | 1.39 | 0.11 | 0.931 | O 66% |
| 84 | 5.83 to 5.95 | 1.33 | 0.11 | 0.929 | O 66% |
| 85 | 5.91 to 6.01 | 1.30 | 0.09 | 0.928 | O 63% |
| 86 | 5.96 to 6.10 | 1.37 | 0.11 | 0.926 | O 60% |
| 87 | 6.14 to 6.24 | 1.60 | 0.10 | 0.922 | O 56% |
| 88 | 6.21 to 6.35 | 1.67 | 0.09 | 0.920 | O 63% |
| 89 | 6.30 to 6.43 | 1.67 | 0.09 | 0.918 | O 62% |
| 90 | 6.39 to 6.52 | 1.77 | 0.14 | 0.916 | O 60% |
| 91 | 6.47 to 6.63 | 1.68 | 0.10 | 0.914 | O 57% |
| 92 | 6.58 to 6.80 | 1.76 | 0.10 | 0.910 | O 56% |
| 93 | 6.76 to 6.91 | 1.67 | 0.08 | 0.906 | O 48% |
| 94 | 6.88 to 7.02 | 1.59 | 0.11 | 0.903 | O 48% |
| 95 | 7.00 to 7.14 | 1.73 | 0.11 | 0.900 | Na 49% |
| 96 | 7.08 to 7.22 | 1.58 | 0.14 | 0.898 | O 62% |
| 97 | 7.36 to 7.53 | 1.59 | 0.06 | 0.889 | Na 49% |
| 98 | 7.80 to 8.02 | 1.30 | 0.10 | 0.877 | Na 48% |
| 99 | 8.09 to 8.25 | 0.85 | 0.12 | 0.868 | O 67% |
| 100 | 8.43 to 8.58 | 1.11 | 0.11 | 0.859 | O 74% |
| 101 | 8.78 to 8.87 | 0.85 | 0.24 | 0.850 | O 77% |
| 102 | 8.82 to 8.97 | 1.04 | 0.28 | 0.847 | O 75% |
| 103 | 8.93 to 9.17 | 1.23 | 0.17 | 0.843 | O 68% |
| 104 | 9.49 to 9.69 | 0.27 | 0.02 | 0.825 | O 71% |
| 105 | 9.94 to 10.00 | 0.13 | 0.01 | 0.813 | O 78% |
| 106 | 11.03 to 11.14 | 0.96 | 0.01 | 0.774 | O 87% |
| 107 | 15.10 to 15.23 | 0.08 | 0.01 | 0.626 | O 88% |
| 108 | 18.17 to 18.22 | 0.19 | 0.00 | 0.516 | O 89% |
| 109 | 21.10 to 21.23 | 0.92 | 0.02 | 0.416 | H 83% |
| 110 | 21.43 to 21.44 | 0.02 | 0.00 | 0.407 | O 94% |
| 111 | 21.49 to 21.50 | 0.02 | 0.01 | 0.405 | O 93% |
| 112 | 21.51 to 21.52 | 0.11 | 0.01 | 0.405 | O 93% |
| 113 | 21.60 to 21.62 | 0.06 | 0.00 | 0.402 | O 93% |
| 114 | 21.66 to 21.67 | 0.06 | 0.01 | 0.400 | O 93% |
| 115 | 21.67 to 21.68 | 0.06 | 0.01 | 0.400 | O 92% |
| 116 | 21.74 to 21.76 | 0.06 | 0.00 | 0.397 | O 94% |
| 117 | 21.77 to 21.78 | 0.07 | 0.00 | 0.396 | O 94% |
| 118 | 21.80 to 21.81 | 0.08 | 0.00 | 0.396 | O 94% |
| 119 | 21.91 to 21.93 | 0.09 | 0.00 | 0.392 | O 95% |
| 120 | 21.95 to 21.96 | 0.09 | 0.01 | 0.391 | O 92% |
| 121 | 21.98 to 21.99 | 0.10 | 0.00 | 0.390 | O 94% |
| 122 | 22.30 to 22.31 | 0.07 | 0.00 | 0.380 | O 93% |
| 123 | 22.43 to 22.44 | 0.10 | 0.00 | 0.376 | O 93% |
| 124 | 22.50 to 22.51 | 0.11 | 0.00 | 0.374 | O 94% |
| 125 | 22.51 to 22.53 | 0.10 | 0.00 | 0.374 | O 93% |
| 126 | 22.56 to 22.57 | 0.09 | 0.00 | 0.372 | O 94% |
| 127 | 22.64 to 22.68 | 0.14 | 0.01 | 0.370 | O 78% |
| 128 | 22.72 to 22.74 | 0.15 | 0.00 | 0.368 | O 92% |
| 129 | 22.88 to 22.96 | 0.24 | 0.01 | 0.362 | H 68% |
| 130 | 23.00 to 23.03 | 0.10 | 0.01 | 0.359 | O 91% |
| 131 | 23.03 to 23.06 | 0.12 | 0.00 | 0.358 | O 92% |
| 132 | 23.23 to 23.24 | 0.15 | 0.00 | 0.353 | O 93% |
| 133 | 23.25 to 23.27 | 0.12 | 0.00 | 0.352 | O 84% |
| 134 | 23.29 to 23.31 | 0.08 | 0.00 | 0.351 | O 92% |
| 135 | 24.24 to 24.26 | 0.01 | 0.00 | 0.324 | N 75% |
| 136 | 24.34 to 24.36 | 0.03 | 0.00 | 0.322 | N 65% |
| 137 | 24.38 to 24.40 | 0.05 | 0.00 | 0.321 | N 76% |
| 138 | 24.44 to 24.45 | 0.05 | 0.00 | 0.319 | N 77% |
| 139 | 24.62 to 24.64 | 0.05 | 0.00 | 0.314 | N 76% |
| 140 | 24.65 to 24.66 | 0.05 | 0.00 | 0.313 | N 77% |
| 141 | 24.84 to 24.86 | 0.01 | 0.00 | 0.308 | N 77% |
| 142 | 24.91 to 24.91 | 0.02 | 0.00 | 0.307 | N 76% |
| 143 | 24.93 to 24.95 | 0.03 | 0.00 | 0.306 | N 76% |
| 144 | 24.97 to 24.98 | 0.01 | 0.00 | 0.305 | N 76% |
| 145 | 25.09 to 25.10 | 0.02 | 0.00 | 0.302 | N 76% |
| 146 | 25.14 to 25.16 | 0.02 | 0.00 | 0.300 | N 77% |
| 147 | 30.86 to 30.93 | 0.27 | 0.00 | 0.177 | O 84% |
| 148 | 31.07 to 31.12 | 0.17 | 0.01 | 0.174 | O 86% |
| 149 | 31.11 to 31.20 | 0.17 | 0.01 | 0.173 | O 88% |
| 150 | 31.31 to 31.35 | 0.12 | 0.00 | 0.170 | O 93% |
| 151 | 31.83 to 31.88 | 0.13 | 0.00 | 0.161 | O 94% |
| 152 | 32.10 to 32.13 | 0.11 | 0.01 | 0.157 | O 67% |
| 153 | 32.21 to 32.26 | 0.09 | 0.01 | 0.155 | H 61% |
| 154 | 32.37 to 32.39 | 0.09 | 0.00 | 0.153 | O 99% |
| 155 | 32.39 to 32.40 | 0.07 | 0.00 | 0.153 | O 99% |
| 156 | 32.40 to 32.41 | 0.06 | 0.00 | 0.152 | O 100% |
| 157 | 32.44 to 32.45 | 0.06 | 0.00 | 0.152 | O 100% |
| 158 | 32.58 to 32.59 | 0.11 | 0.00 | 0.150 | O 100% |
| 159 | 32.63 to 32.64 | 0.07 | 0.00 | 0.149 | O 99% |
| 160 | 34.92 to 34.94 | −0.06 | 0.01 | 0.118 | H 92% |
| 161 | 38.64 to 38.94 | 0.08 | 0.00 | 0.078 | N 68% |
| 162 | 39.55 to 39.70 | 0.11 | 0.00 | 0.071 | N 62% |
| 163 | 39.89 to 40.03 | 0.10 | 0.00 | 0.069 | N 63% |
| 164 | 40.06 to 40.19 | 0.13 | 0.01 | 0.067 | N 61% |
| 165 | 40.21 to 40.50 | 0.12 | 0.01 | 0.066 | N 65% |
| 166 | 40.51 to 40.79 | 0.12 | 0.01 | 0.064 | N 66% |
| 167 | 41.38 to 41.60 | 0.09 | 0.02 | 0.058 | N 71% |
| 168 | 41.51 to 41.72 | 0.11 | 0.02 | 0.057 | N 71% |
| 169 | 41.65 to 41.96 | 0.08 | 0.01 | 0.056 | N 71% |
| 170 | 41.96 to 42.24 | 0.05 | 0.01 | 0.054 | N 70% |
| 171 | 42.33 to 42.58 | 0.07 | 0.02 | 0.052 | N 71% |
| 172 | 42.48 to 42.77 | 0.10 | 0.02 | 0.051 | N 71% |
| 173 | 42.82 to 43.19 | 0.09 | 0.01 | 0.049 | N 70% |
| 174 | 43.09 to 43.32 | 0.10 | 0.01 | 0.048 | N 71% |
| 175 | 43.44 to 43.64 | 0.09 | 0.01 | 0.046 | N 70% |
| 176 | 43.70 to 43.98 | 0.11 | 0.01 | 0.044 | N 70% |
| 177 | 43.90 to 44.13 | 0.12 | 0.01 | 0.044 | N 70% |
| 178 | 44.13 to 44.39 | 0.11 | 0.01 | 0.042 | N 70% |
| 179 | 45.16 to 45.49 | 0.00 | 0.00 | 0.037 | N 69% |
| 180 | 45.80 to 46.00 | 0.05 | 0.01 | 0.035 | N 69% |
| 181 | 45.96 to 46.12 | 0.05 | 0.02 | 0.034 | N 69% |
| 182 | 46.13 to 46.39 | 0.00 | 0.02 | 0.034 | N 70% |
| 183 | 46.81 to 47.22 | 0.03 | 0.00 | 0.031 | N 70% |
| 184 | 47.32 to 47.58 | 0.03 | 0.00 | 0.029 | N 69% |
| 185 | 104.75 to 104.89 | −0.06 | 0.00 | 0.000 | H 94% |
| 186 | 109.49 to 109.55 | −0.08 | 0.00 | 0.000 | H 94% |

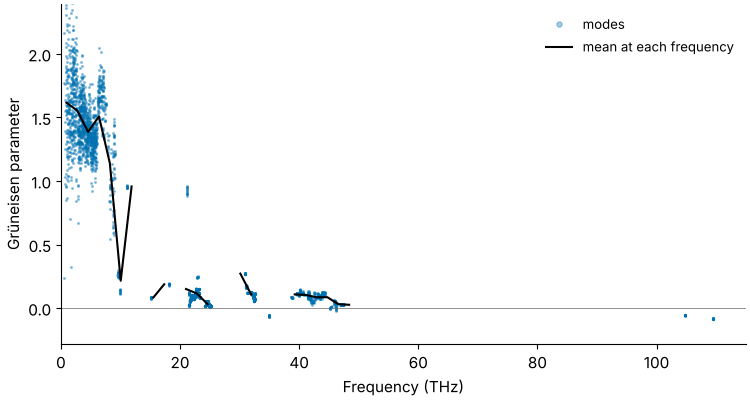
The volume Grüneisen parameters of 2,500 modes of S16 picked at random from the mesh, of which 11 lie outside the plot. A positive one softens as the crystal swells. Modes with a negative one hold 0.1% of the heat capacity at 300 K.

#### Expansion to first order

Warming at a fixed cell builds up a thermal pressure, positive in compression, whose slope with temperature is Σ c·γᵢ/V over the modes, where c is a mode's heat capacity. Letting the cell yield turns that into α = S·Σ c·γ/V. At 300 K, Cv = 1.9236 k per atom and V = 12.411 Å³ per atom, so Cv/V = 2.1399 MPa/K.

| Direction | γ, weighted by heat capacity | Thermal pressure's slope (MPa/K) | α (10⁻⁶/K) |
| --- | --- | --- | --- |
| xx | 1.426 | 3.053 | 88.82 |
| yy | 1.021 | 2.184 | −14.07 |
| zz | 1.297 | 2.775 | 46.77 |
| yz | 0.196 | 0.419 | 42.86 |
| xz | 0.290 | 0.621 | 70.63 |
| xy | −0.042 | −0.089 | −21.56 |

The first three add up to a volume coefficient of 121.5×10⁻⁶/K, and the shears are engineering strains. The tensor's principal values are −25.2, 37.8, 108.9×10⁻⁶/K. Zero-point motion alone swells the static cell by 1.53% in volume. The heat capacity at constant pressure adds T·V·α·C·α, which is 0.1170 k per atom at 300 K.

| T (K) | γ = αBV/Cv | α along a (10⁻⁶/K) | along b | along c | α volume | Volume over the static one (%) | Cp (J/(K mol of atoms)) |
| --- | --- | --- | --- | --- | --- | --- | --- |
| 30 | 1.829 | 32.23 | −18.86 | 17.83 | 29.30 | 1.565 | 2.782 |
| 40 | 1.750 | 41.84 | −20.52 | 23.21 | 42.31 | 1.601 | 4.206 |
| 50 | 1.697 | 49.80 | −20.92 | 27.79 | 54.25 | 1.649 | 5.570 |
| 75 | 1.627 | 64.12 | −20.08 | 36.07 | 77.43 | 1.816 | 8.344 |
| 100 | 1.590 | 72.85 | −18.86 | 41.01 | 92.24 | 2.029 | 10.233 |
| 125 | 1.562 | 78.25 | −17.83 | 43.98 | 101.61 | 2.272 | 11.546 |
| 150 | 1.532 | 81.71 | −17.01 | 45.86 | 107.75 | 2.535 | 12.552 |
| 200 | 1.462 | 85.62 | −15.81 | 48.00 | 114.98 | 3.093 | 14.186 |
| 250 | 1.385 | 87.63 | −14.96 | 49.16 | 118.99 | 3.679 | 15.631 |
| 300 | 1.313 | 88.81 | −14.35 | 49.90 | 121.52 | 4.281 | 16.966 |

Under 30 K the mesh is too coarse for the few modes that count. By 350 K the strain from warming has passed 1.7% in the mean or 3% in one direction, and a theory of first order gives no value.

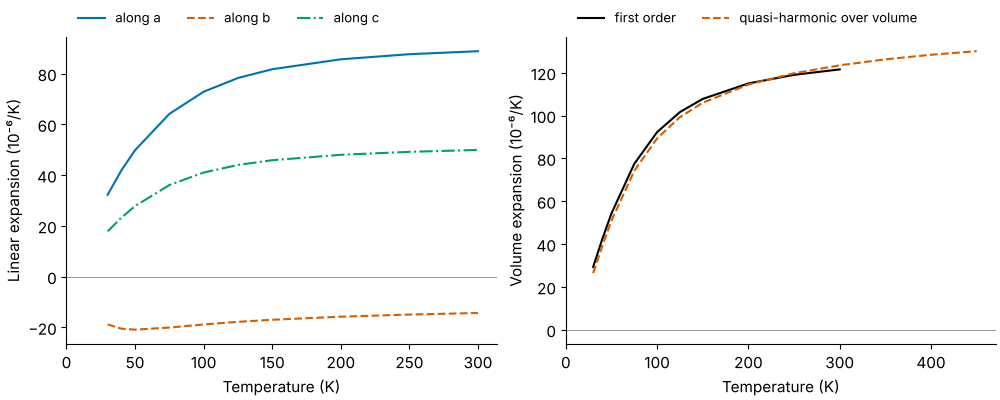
The coefficients of thermal expansion of S16, along the conventional cell's axes to first order (left) and of its volume (right). The first-order curves end before the strain from warming passes 1.7% in the mean or 3% in one direction. The quasi-harmonic curve ends where its least free energy leaves the volumes in the fit, or at 1,000 K.

#### The quasi-harmonic approximation over volume

At each of these volumes the cell's shape and the atoms were relaxed in the static potential, and the phonons were calculated again. Energies are in meV per atom, the static one being measured from the static minimum.

| Change (%) | Volume (Å³/atom) | Static energy | Static pressure (GPa) | Lowest mode (THz) | Mean (THz) | Phonons' free energy at 0 K | 300 K | 600 K | 900 K | In the fit |
| --- | --- | --- | --- | --- | --- | --- | --- | --- | --- | --- |
| −3.5 | 11.976 | 1.20 | 0.928 | 0.10 | 16.598 | 102.97 | 65.89 | −24.93 | −148.32 | yes |
| −2.0 | 12.163 | 0.38 | 0.500 | 0.04i | 16.527 | 102.52 | 64.80 | −26.94 | −151.28 | yes |
| −1.0 | 12.287 | 0.09 | 0.239 | 0.08 | 16.477 | 102.21 | 63.95 | −28.52 | −153.61 | yes |
| 0.0 | 12.411 | 0.00 | 0.000 | 0.11i | 16.431 | 101.93 | 63.16 | −30.01 | −155.82 | yes |
| 1.0 | 12.535 | 0.09 | −0.222 | 0.01 | 16.389 | 101.67 | 62.50 | −31.24 | −157.63 | yes |
| 2.0 | 12.659 | 0.34 | −0.429 | 0.07i | 16.350 | 101.43 | 61.85 | −32.45 | −159.43 | yes |
| 3.5 | 12.845 | 1.01 | −0.717 | 0.04i | 16.289 | 101.05 | 60.75 | −34.53 | −162.50 | yes |
| 5.0 | 13.031 | 1.98 | −0.951 | 0.10i | 16.234 | 100.71 | 59.73 | −36.44 | −165.34 | yes |
| 7.0 | 13.280 | 3.67 | −1.231 | 0.09i | 16.170 | 100.31 | 58.57 | −38.63 | −168.58 | yes |
| 9.5 | 13.590 | 6.35 | −1.508 | 0.15i | 16.080 | 99.75 | 56.47 | −42.68 | −174.58 | no |

Modes that are imaginary or under 0.1 THz are left out of the sums, and take their entropy with them. So the fit uses the longest run of volumes round the static one in which a real lowest mode keeps a third of its frequency, the share that is left out changes by under 0.05%, the cell relaxed, and the results lie on smooth curves.

The static energy is fitted by a third-order Birch–Murnaghan curve, which gives the calculated pressures within 0.01 GPa, and the phonons' free energy by a parabola, which misses it at 300 K by at most 0.068 meV per atom. Their sum F is least at the equilibrium volume. There B = V·∂²F/∂V², α = (∂s/∂V)/B with s the entropy, and Cp = Cv + T·V·B·α².

| T (K) | Volume (Å³/atom) | B (GPa) | α volume (10⁻⁶/K) | The same to first order | Cp (J/(K mol of atoms)) |
| --- | --- | --- | --- | --- | --- |
| 0 | 12.5980 | 22.4 | 0.0 | 0.0 | 0.000 |
| 50 | 12.6113 | 22.2 | 50.9 | 54.2 | 5.690 |
| 75 | 12.6315 | 21.9 | 74.1 | 77.4 | 8.454 |
| 100 | 12.6576 | 21.7 | 89.3 | 92.2 | 10.306 |
| 125 | 12.6876 | 21.4 | 99.2 | 101.6 | 11.579 |
| 150 | 12.7202 | 21.2 | 106.0 | 107.7 | 12.545 |
| 200 | 12.7905 | 20.6 | 114.5 | 115.0 | 14.109 |
| 250 | 12.8658 | 20.1 | 119.7 | 119.0 | 15.495 |
| 300 | 12.9443 | 19.6 | 123.4 | 121.5 | 16.773 |
| 350 | 13.0254 | 19.1 | 126.2 | none | 17.940 |
| 400 | 13.1085 | 18.6 | 128.4 | none | 18.988 |
| 450 | 13.1935 | 18.2 | 130.0 | none | 19.918 |

By 500 K the least free energy has left the volumes in the fit, and no value is given.

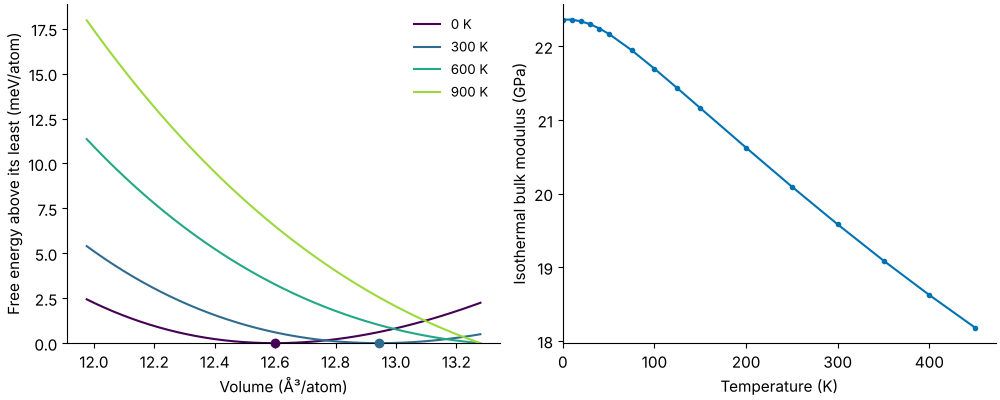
The fitted quasi-harmonic free energy of S16 against volume, each curve measured from its own lowest value, with a dot on each minimum that lies inside the range (left). The bulk modulus is the curvature at the minimum (right).

#### Error bars

The first-order calculation was repeated with a supercell of 1488 atoms, a mesh of 6×6×4 and strains of ±1.0%. Its lowest mode is 0.13i THz. At 300 K the two runs give the following.

| Run | α along a (10⁻⁶/K) | along b | along c | α volume | γ = αBV/Cv | Static B (GPa) | Cp (J/(K mol of atoms)) | Entropy (J/(K mol of atoms)) |
| --- | --- | --- | --- | --- | --- | --- | --- | --- |
| Main | 88.81 | −14.35 | 49.90 | 121.52 | 1.31 | 23.12 | 16.97 | 23.16 |
| Repeated | 63.06 | 3.42 | 50.30 | 114.56 | 1.24 | 23.21 | 16.79 | 23.14 |

The fit over volume was repeated without an outer volume.

| Fit | B (GPa) | α volume (10⁻⁶/K) |
| --- | --- | --- |
| All volumes | 19.58 | 123.44 |
| Without the smallest | 20.02 | 119.91 |
| Without the largest | 19.07 | 130.74 |

| Value | Source | Arithmetic | Change |
| --- | --- | --- | --- |
| Volume expansion, first order (10⁻⁶/K) | supercell, mesh and strain | 114.56 − 121.52 | −6.96 |
| Volume expansion, first order (10⁻⁶/K) | the two theories | 123.44 − 121.52 | 1.92 |
| Volume expansion, quasi-harmonic over volume (10⁻⁶/K) | the two theories | 121.52 − 123.44 | −1.92 |
| Volume expansion, quasi-harmonic over volume (10⁻⁶/K) | the fit's range | 130.74 − 123.44 | 7.30 |
| Grüneisen parameter, αBV/Cv | supercell, mesh and strain | 1.24 − 1.31 | −0.07 |
| Grüneisen parameter, αBV/Cv | the two theories | 1.92 × 0.0108, which is BV/Cv in 10⁶ K | 0.02 |
| Cp (J/(K mol of atoms)) | supercell, mesh and strain | 16.79 − 16.97 | −0.18 |
| Cp (J/(K mol of atoms)) | the expansion's bar | 2 × 7.22/171.83 × 0.97, which is Cp − Cv; 171.83 is the sum of the principal expansions without their signs | 0.08 |
| Vibrational entropy (J/(K mol of atoms)) | supercell, mesh and strain | 23.14 − 23.16 | −0.02 |
| Static bulk modulus (GPa) | supercell, mesh and strain | 23.21 − 23.12 | 0.09 |
| Bulk modulus, quasi-harmonic over volume (GPa) | the fit's range | 19.07 − 19.58 | −0.51 |

A value's bar is the root of the sum of the squares of its changes, and at least one in the last place that is printed.

### The polymorph's values

| At 300 K | Value | Error bar | The bar covers |
| --- | --- | --- | --- |
| Volume expansion, first order (10⁻⁶/K) | 121.5 | ±7.2 | supercell, mesh and strain; the two theories |
| Volume expansion, quasi-harmonic over volume (10⁻⁶/K) | 123.4 | ±7.5 | the two theories; the fit's range |
| Grüneisen parameter, αBV/Cv | 1.31 | ±0.07 | supercell, mesh and strain; the two theories |
| Cp (J/(K mol of atoms)) | 16.97 | ±0.20 | supercell, mesh and strain; the expansion's bar |
| Vibrational entropy (J/(K mol of atoms)) | 23.16 | ±0.02 | supercell, mesh and strain |
| Static bulk modulus (GPa) | 23.1 | ±0.1 | supercell, mesh and strain |
| Bulk modulus, quasi-harmonic over volume (GPa) | 19.6 | ±0.5 | the fit's range |
| Cp (J/(g K)) | 0.612 | ±0.007 | supercell, mesh and strain; the expansion's bar |
| Debye temperature of the hot limit, from the mean square frequency (K) | 1473 | not calculated | nothing |

The linear expansion of S16 at 300 K, to first order and in 10⁻⁶/K, is:

| Run | Along a | Along b | Along c | Least principal value | Middle | Greatest |
| --- | --- | --- | --- | --- | --- | --- |
| Main | 88.8 | −14.3 | 49.9 | −25.2 | 37.8 | 108.9 |
| Repeated with other settings | 63.1 | 3.4 | 50.3 | −5.9 | 32.3 | 88.1 |

As a test, six supercells were drawn from the harmonic phonons' own distribution of displacements, with zero-point motion. This is the rms force that the harmonic constants miss in them, as a share of the whole, at the first of 100, 300 and 600 K where it passes 40%. The test's supercell is smaller than the phonons', and has harmonic constants of its own. A large share need not shift an element's mean frequency much.

| T (K) | All atoms of S16 | H | N | O | Na | Hg |
| --- | --- | --- | --- | --- | --- | --- |
| 100 | 27% | 43% | 20% | 30% | 31% | 25% |
| 300 | 41% | 46% | 27% | 49% | 48% | 42% |

No bar covers anharmonicity beyond the quasi-harmonic level or the functional's error. With the force constants interpolated between the supercell's own wave vectors, S16 has imaginary modes down to 0.14i THz, which are left out of any sum that meets them. At q = (0, 1/8, 1/8) in the conventional cell's reciprocal axes, interpolation gives 0.14i THz, and a supercell that holds that wave vector gives 0.27 THz. So that mode is an artefact of the interpolation. In S16 41% of the rms force at 300 K isn't harmonic, so its values at that temperature and above are rough. For H in S16 43% of the rms force isn't harmonic at 100 K, so that element's motion is rough from there. No separate long-range electric term is added to the phonons, so the splitting of longitudinal from transverse optical modes is missing at Γ and rough near it. Values above room temperature assume that the phase survives.

## Inelastic neutron scattering of polymorph S16

The phonons here are calculated in the learned interatomic potential that was used for the structure search.

A neutron that creates a phonon loses that phonon's energy, so the scattering at each momentum transfer Q maps the spectrum. For one mode of angular frequency ω and eigenvector e, the strength is |Σ b·exp(−Q·U·Q/2)·(Q·e)/√m|²·(n + 1)·ħ/(2ω). Σ runs over the primitive cell's N atoms, b is the natural element's coherent scattering length in pymatgen's table, U the atom's mean square displacement, m its mass and n the mode's occupation. The dynamical matrix is taken at Q with the atoms' positions in its phases, so e already holds the phase factor through which the atoms interfere. S(Q, E) is the sum of the strengths in an energy bin, averaged over the directions of Q, and divided by N and by the bin's width. Modes under 0.1 THz are left out.

### Polymorph S16

The phonons are the learned potential's, from a supercell of 3224 atoms. In each of 40 shells of Q, 0.25 1/Å thick, 100 vectors were drawn at random. The table gives S(Q, E) in thousandths of fm² per meV and atom, averaged over ranges of Q in 1/Å. Empty rows are skipped. Below the optical modes the scattering comes from few of the vectors, and is the least sure. Warming fills the low modes, but its thermal factor also weakens every one-phonon line, so the warm spectrum can lie under the cold one at high energies.

| Energy (meV) | 20 K, Q 0 to 2 | 20 K, Q 2 to 4 | 20 K, Q 4 to 6 | 20 K, Q 6 to 8 | 20 K, Q 8 to 10 | 300 K, Q 2 to 10 |
| --- | --- | --- | --- | --- | --- | --- |
| 0.0 to 2.6 | 7.6 | 40.8 | 97.5 | 152.6 | 225.8 | 459.6 |
| 2.6 to 5.2 | 15.5 | 108.2 | 308.9 | 565.0 | 718.6 | 899.7 |
| 5.2 to 7.8 | 15.0 | 85.7 | 230.7 | 431.3 | 549.1 | 446.9 |
| 7.8 to 10.4 | 16.3 | 83.8 | 226.3 | 415.6 | 505.7 | 320.4 |
| 10.4 to 12.9 | 14.7 | 68.4 | 177.5 | 329.7 | 392.1 | 206.6 |
| 12.9 to 15.5 | 14.2 | 65.3 | 166.7 | 305.1 | 370.4 | 167.1 |
| 15.5 to 18.1 | 11.7 | 56.2 | 140.4 | 254.4 | 310.9 | 123.2 |
| 18.1 to 20.7 | 8.0 | 39.3 | 99.3 | 176.2 | 213.9 | 77.8 |
| 20.7 to 23.3 | 6.9 | 32.2 | 81.4 | 143.7 | 181.8 | 60.0 |
| 23.3 to 25.9 | 4.8 | 21.3 | 55.7 | 97.7 | 120.5 | 38.7 |
| 25.9 to 28.5 | 3.1 | 12.9 | 35.4 | 61.5 | 75.2 | 23.9 |
| 28.5 to 31.1 | 2.0 | 8.4 | 23.5 | 37.5 | 46.9 | 15.1 |
| 31.1 to 33.7 | 0.5 | 1.9 | 5.5 | 10.7 | 13.4 | 3.8 |
| 33.7 to 36.2 | 0.7 | 4.0 | 12.2 | 20.2 | 23.4 | 7.5 |
| 36.2 to 38.8 | 1.2 | 5.5 | 18.4 | 31.1 | 36.3 | 10.9 |
| 38.8 to 41.4 | 0.8 | 3.2 | 11.4 | 20.2 | 24.9 | 6.5 |
| 44.0 to 46.6 | 0.2 | 2.0 | 5.5 | 7.1 | 10.0 | 3.0 |
| 62.1 to 64.7 | 0.1 | 1.2 | 4.1 | 6.2 | 8.1 | 2.2 |
| 75.1 to 77.7 | 0.1 | 1.0 | 3.3 | 4.6 | 7.3 | 1.7 |
| 85.4 to 88.0 | 0.9 | 4.5 | 8.2 | 9.1 | 8.0 | 3.1 |
| 88.0 to 90.6 | 1.0 | 4.8 | 26.4 | 38.8 | 44.7 | 8.9 |
| 90.6 to 93.2 | 0.8 | 3.7 | 20.2 | 29.4 | 35.4 | 7.5 |
| 93.2 to 95.8 | 1.4 | 7.4 | 22.6 | 31.5 | 35.2 | 9.1 |
| 95.8 to 98.4 | 0.4 | 1.9 | 8.3 | 13.8 | 16.0 | 3.5 |
| 98.4 to 101.0 | 0.3 | 5.3 | 16.1 | 25.2 | 35.2 | 7.8 |
| 101.0 to 103.6 | 0.8 | 12.3 | 37.3 | 58.8 | 86.3 | 18.2 |
| 103.6 to 106.1 | 0.2 | 3.5 | 10.5 | 16.8 | 25.3 | 5.5 |
| 126.9 to 129.4 | 0.5 | 2.3 | 6.1 | 11.0 | 13.3 | 2.9 |
| 129.4 to 132.0 | 0.4 | 1.2 | 3.8 | 6.2 | 7.7 | 1.5 |
| 132.0 to 134.6 | 1.5 | 5.7 | 15.0 | 21.2 | 24.4 | 6.1 |
| 134.6 to 137.2 | 0.3 | 0.9 | 3.5 | 5.0 | 6.9 | 1.4 |
| 142.4 to 145.0 | 0.6 | 3.2 | 6.3 | 7.6 | 8.4 | 2.8 |
| 157.9 to 160.5 | 0.1 | 1.2 | 1.8 | 3.6 | 5.5 | 1.2 |
| 160.5 to 163.1 | 0.0 | 0.5 | 0.9 | 1.8 | 2.6 | 0.5 |
| 163.1 to 165.7 | 0.3 | 3.1 | 5.1 | 9.5 | 15.8 | 3.1 |
| 165.7 to 168.3 | 0.3 | 4.4 | 7.0 | 13.0 | 21.8 | 4.3 |
| 168.3 to 170.9 | 0.0 | 0.3 | 0.6 | 0.9 | 1.6 | 0.3 |
| 170.9 to 173.5 | 0.4 | 5.0 | 7.6 | 14.2 | 25.2 | 5.1 |
| 173.5 to 176.0 | 0.3 | 3.8 | 5.6 | 10.5 | 19.3 | 3.6 |
| 176.0 to 178.6 | 0.2 | 3.5 | 5.5 | 8.8 | 16.1 | 3.2 |
| 178.6 to 181.2 | 0.3 | 3.5 | 5.5 | 10.3 | 18.3 | 3.6 |
| 181.2 to 183.8 | 0.3 | 3.8 | 5.7 | 10.1 | 19.5 | 3.8 |
| 186.4 to 189.0 | 0.1 | 1.7 | 2.4 | 4.0 | 7.3 | 1.4 |
| 189.0 to 191.6 | 0.3 | 4.5 | 6.8 | 11.4 | 23.1 | 4.0 |
| 191.6 to 194.2 | 0.0 | 0.6 | 0.7 | 1.2 | 2.4 | 0.4 |
| 194.2 to 196.8 | 0.2 | 2.6 | 4.0 | 6.7 | 13.6 | 2.4 |
| 196.8 to 199.3 | 0.0 | 0.0 | 0.0 | 0.0 | 0.1 | 0.0 |
| 432.3 to 434.9 | 0.2 | 0.9 | 2.0 | 3.5 | 3.6 | 1.0 |
| 450.5 to 453.1 | 0.2 | 0.9 | 1.9 | 3.0 | 3.4 | 0.9 |
| 453.1 to 455.6 | 0.0 | 0.0 | 0.0 | 0.0 | 0.0 | 0.0 |

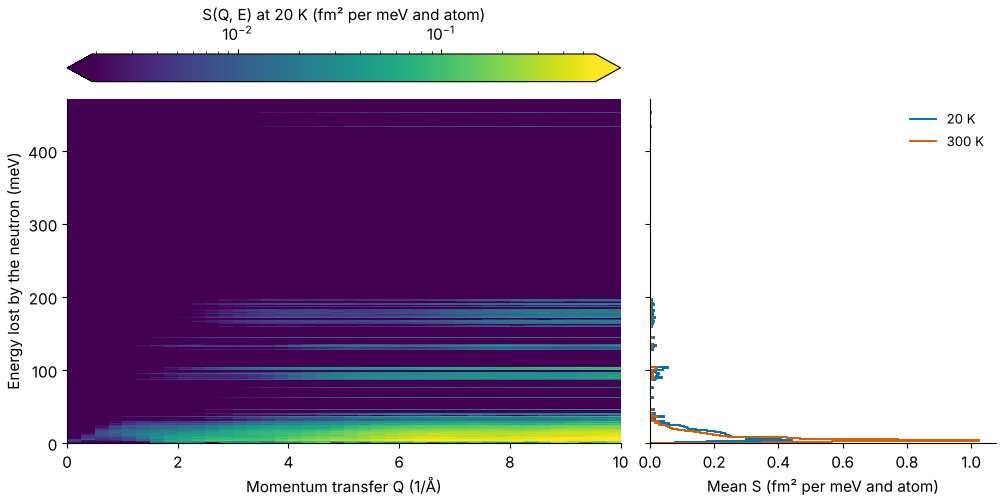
The coherent one-phonon scattering by a powder of S16 at 20 K (left, on a logarithmic scale), and its mean over Q from 2 to 10 1/Å at two temperatures (right). The speckle comes from sampling 100 vectors in each shell of Q.

These are the peaks of the mean spectrum at 20 K. A peak is a bin, 1.29 meV wide, that stands over three combined standard errors above the dip between it and any higher one. The search starts after the first bin that lies wholly above 0.1 THz, and at most the ten highest are listed.

| Energy (meV) | THz | S (fm² per meV and atom) | Standard error of S over ten batches of directions |
| --- | --- | --- | --- |
| 3.2 | 0.78 | 0.4423 | ±0.0091 |
| 8.4 | 2.03 | 0.3632 | ±0.0025 |
| 26.5 | 6.42 | 0.0603 | ±0.0007 |
| 29.1 | 7.04 | 0.0453 | ±0.0006 |
| 36.9 | 8.92 | 0.0433 | ±0.0004 |
| 90.0 | 21.75 | 0.0385 | ±0.0002 |
| 92.6 | 22.38 | 0.0253 | ±0.0003 |
| 95.1 | 23.01 | 0.0273 | ±0.0003 |
| 102.9 | 24.88 | 0.0551 | ±0.0004 |
| 134.0 | 32.39 | 0.0191 | ±0.0002 |

### Limits

As a test, six supercells were drawn from the harmonic phonons' own distribution of displacements, with zero-point motion. This is the rms force that the harmonic constants miss in them, as a share of the whole, at the first of 100, 300 and 600 K where it passes 40%. The test's supercell is smaller than the phonons', and has harmonic constants of its own. A large share need not shift an element's mean frequency much.

| T (K) | All atoms of S16 | H | N | O | Na | Hg |
| --- | --- | --- | --- | --- | --- | --- |
| 100 | 27% | 43% | 20% | 30% | 31% | 25% |
| 300 | 41% | 46% | 27% | 49% | 48% | 42% |

The bars cover the sampling alone. Incoherent scattering, absorption, scattering by several phonons and the modes' widths are left out, as is which Q and E an instrument can reach. With the force constants interpolated between the supercell's own wave vectors, S16 has imaginary modes down to 0.14i THz, which are left out of any sum that meets them. At q = (0, 1/8, 1/8) in the conventional cell's reciprocal axes, interpolation gives 0.14i THz, and a supercell that holds that wave vector gives 0.27 THz. So that mode is an artefact of the interpolation. In S16 41% of the rms force at 300 K isn't harmonic, so its values at that temperature and above are rough. For H in S16 43% of the rms force isn't harmonic at 100 K, so that element's motion is rough from there. No separate long-range electric term is added to the phonons, so the splitting of longitudinal from transverse optical modes is missing at Γ and rough near it. Neutrons are strongly absorbed by natural Hg, and that absorption is left out. Ordinary hydrogen scatters mostly incoherently, so a measured spectrum would follow its own motion instead.

## Powder patterns and thermal motion of polymorph S16

DFT here is VASP in r²SCAN+rVV10.

The phonons here are calculated in the learned interatomic potential that was used for the structure search.

A powder pattern is how a laboratory would recognise the phase. The lines' places follow from the cell by Bragg's law, λ = 2d sin θ, and their strengths from the structure factor F = Σ f·exp(−2π² g·U·g)·exp(2πi g·r), summed over the atoms. Here g is the reciprocal vector of length 1/d, r an atom's place, U its tensor of mean square displacements, and f its scattering strength. For X-rays f starts at the atomic number and falls with sin θ/λ, and for neutrons it's a fixed length, which doesn't grow with the atomic number. Both come from standard tables for neutral, natural atoms. The wavelength is set to λ = 1.5406 Å (copper Kα₁) throughout.

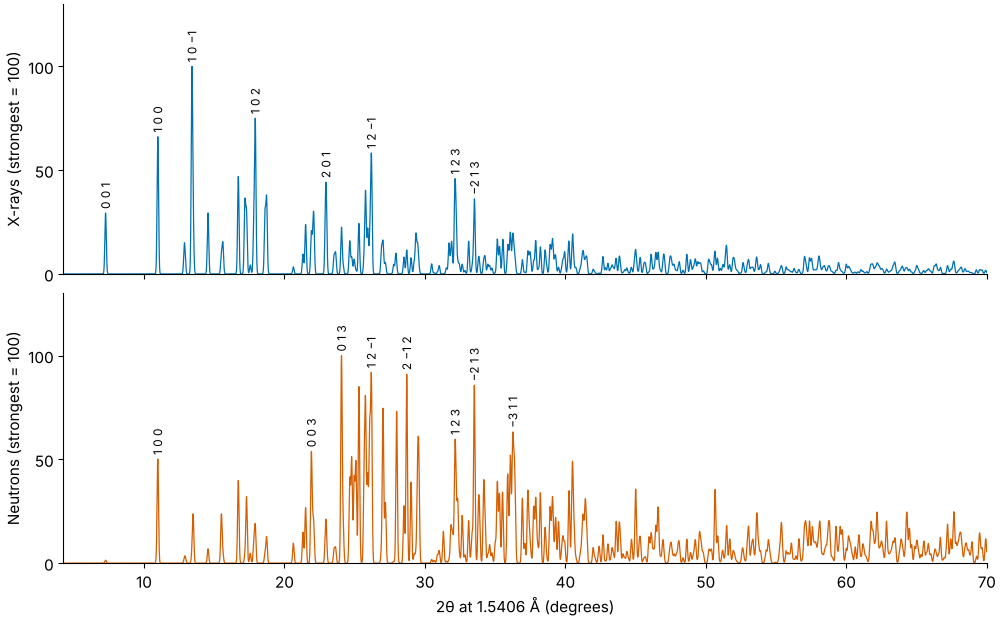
The calculated powder pattern of S16, for X-rays (top) and neutrons (bottom). Lines are given a full width of 0.12°, and some strong peaks are labelled, in the conventional cell of S16, by the reflection that adds the most at their top.

### Polymorph S16

DFT's static cell, in P1, has a = 7.829, b = 8.073 and c = 11.979 Å, with α = 87.8°, β = 89.0° and γ = 89.1°. The thermal strain comes from the learned potential's phonons in twelve strained cells. To first order it is the elastic compliance times Σ E·γ/V, where E is a mode's energy with its zero-point part, γ its Grüneisen tensor and V the volume. At 300 K that gives 2.92%, −0.26% and 1.71% along a, b and c. The cell then has a = 8.058, b = 8.052 and c = 12.184 Å, with α = 87.0°, β = 87.7° and γ = 89.5°, which is 4.3% larger in volume. The fractional coordinates are left as DFT's.

#### Thermal motion

An atom of mass m has U = Σ E·e·e*/(m·ω²), averaged over the mesh's wave vectors and summed over the branches, where E is a mode's energy with its zero-point part and e the atom's part of its eigenvector. These come from the learned potential's harmonic phonons, on a mesh of 8×8×4. A finite mesh misses a little of the longest waves' motion. At 300 K the distinct sites have the following, in Å², with B = 8π²U for the mean.

| Element and Wyckoff letter | x | y | z | Least U | Middle | Greatest | Mean U | B |
| --- | --- | --- | --- | --- | --- | --- | --- | --- |
| H a | 0.0270 | 0.8227 | 0.6850 | 0.0307 | 0.0377 | 0.0463 | 0.0383 | 3.02 |
| H a | 0.7563 | 0.1972 | 0.2627 | 0.0281 | 0.0390 | 0.0684 | 0.0452 | 3.57 |
| N a | 0.1743 | 0.8746 | 0.3569 | 0.0192 | 0.0224 | 0.0243 | 0.0220 | 1.73 |
| N a | 0.8716 | 0.6557 | 0.0333 | 0.0189 | 0.0235 | 0.0256 | 0.0227 | 1.79 |
| N a | 0.2084 | 0.0123 | 0.7849 | 0.0186 | 0.0272 | 0.0334 | 0.0264 | 2.08 |
| N a | 0.6664 | 0.1748 | 0.7456 | 0.0201 | 0.0232 | 0.0335 | 0.0256 | 2.02 |
| N a | 0.4497 | 0.7285 | 0.6439 | 0.0209 | 0.0245 | 0.0298 | 0.0251 | 1.98 |
| N a | 0.3706 | 0.3798 | 0.4322 | 0.0184 | 0.0212 | 0.0289 | 0.0228 | 1.80 |
| N a | 0.9020 | 0.3166 | 0.4460 | 0.0180 | 0.0246 | 0.0315 | 0.0247 | 1.95 |
| N a | 0.6334 | 0.7789 | 0.3752 | 0.0185 | 0.0262 | 0.0330 | 0.0259 | 2.04 |
| N a | 0.1077 | 0.2219 | 0.1527 | 0.0238 | 0.0259 | 0.0278 | 0.0258 | 2.04 |
| N a | 0.5589 | 0.9190 | 0.9994 | 0.0214 | 0.0247 | 0.0275 | 0.0246 | 1.94 |
| N a | 0.3701 | 0.4937 | 0.0326 | 0.0184 | 0.0229 | 0.0332 | 0.0248 | 1.96 |
| N a | 0.9845 | 0.4276 | 0.7945 | 0.0211 | 0.0218 | 0.0249 | 0.0226 | 1.78 |
| O a | 0.4935 | 0.2819 | 0.4133 | 0.0199 | 0.0285 | 0.0669 | 0.0384 | 3.03 |
| O a | 0.9173 | 0.3330 | 0.5460 | 0.0238 | 0.0315 | 0.0637 | 0.0396 | 3.13 |
| O a | 0.0143 | 0.3422 | 0.1241 | 0.0238 | 0.0414 | 0.0495 | 0.0382 | 3.02 |
| O a | 0.6045 | 0.9282 | 0.3973 | 0.0175 | 0.0448 | 0.0492 | 0.0372 | 2.94 |
| O a | 0.6927 | 0.9831 | 0.0287 | 0.0256 | 0.0327 | 0.0445 | 0.0343 | 2.70 |
| O a | 0.2920 | 0.5616 | 0.9522 | 0.0226 | 0.0439 | 0.0550 | 0.0405 | 3.20 |
| O a | 0.3299 | 0.7293 | 0.5772 | 0.0214 | 0.0448 | 0.0643 | 0.0435 | 3.43 |
| O a | 0.0062 | 0.3418 | 0.8805 | 0.0205 | 0.0319 | 0.0516 | 0.0347 | 2.74 |
| O a | 0.9506 | 0.6943 | 0.1179 | 0.0206 | 0.0327 | 0.0489 | 0.0341 | 2.69 |
| O a | 0.0555 | 0.7759 | 0.3788 | 0.0212 | 0.0297 | 0.0443 | 0.0317 | 2.50 |
| O a | 0.8003 | 0.0953 | 0.7571 | 0.0207 | 0.0478 | 0.0613 | 0.0433 | 3.42 |
| O a | 0.2541 | 0.0779 | 0.8725 | 0.0244 | 0.0337 | 0.0585 | 0.0389 | 3.07 |
| O a | 0.2059 | 0.0957 | 0.6943 | 0.0189 | 0.0356 | 0.0580 | 0.0375 | 2.96 |
| O a | 0.5951 | 0.2330 | 0.8352 | 0.0220 | 0.0288 | 0.0392 | 0.0300 | 2.37 |
| O a | 0.2737 | 0.8444 | 0.2756 | 0.0206 | 0.0268 | 0.0476 | 0.0317 | 2.50 |
| O a | 0.7418 | 0.5649 | 0.0423 | 0.0227 | 0.0347 | 0.0394 | 0.0323 | 2.55 |
| O a | 0.6247 | 0.7456 | 0.2706 | 0.0206 | 0.0267 | 0.0397 | 0.0290 | 2.29 |
| O a | 0.8579 | 0.1720 | 0.4103 | 0.0218 | 0.0238 | 0.0412 | 0.0290 | 2.29 |
| O a | 0.4265 | 0.9240 | 0.0644 | 0.0231 | 0.0261 | 0.0582 | 0.0358 | 2.83 |
| O a | 0.2231 | 0.2492 | 0.2244 | 0.0249 | 0.0311 | 0.0463 | 0.0341 | 2.69 |
| O a | 0.8445 | 0.4731 | 0.7601 | 0.0234 | 0.0312 | 0.0427 | 0.0324 | 2.56 |
| O a | 0.3710 | 0.5655 | 0.1239 | 0.0187 | 0.0287 | 0.0431 | 0.0302 | 2.38 |
| O a | 0.3541 | 0.5111 | 0.3735 | 0.0188 | 0.0293 | 0.0432 | 0.0304 | 2.40 |
| O a | 0.5290 | 0.8601 | 0.6581 | 0.0211 | 0.0249 | 0.0450 | 0.0304 | 2.40 |
| O a | 0.1184 | 0.4743 | 0.7353 | 0.0200 | 0.0271 | 0.0338 | 0.0269 | 2.13 |
| O a | 0.4970 | 0.5991 | 0.6971 | 0.0207 | 0.0356 | 0.0721 | 0.0428 | 3.38 |
| O a | 0.9253 | 0.4283 | 0.3743 | 0.0207 | 0.0373 | 0.0600 | 0.0393 | 3.11 |
| O a | 0.2660 | 0.3453 | 0.5087 | 0.0192 | 0.0279 | 0.0587 | 0.0353 | 2.79 |
| O a | 0.6693 | 0.6726 | 0.4459 | 0.0278 | 0.0316 | 0.0577 | 0.0391 | 3.08 |
| O a | 0.0900 | 0.0831 | 0.1160 | 0.0253 | 0.0545 | 0.0878 | 0.0559 | 4.41 |
| O a | 0.4449 | 0.3575 | 0.0220 | 0.0237 | 0.0447 | 0.0533 | 0.0406 | 3.20 |
| O a | 0.5444 | 0.8487 | 0.9108 | 0.0210 | 0.0375 | 0.0707 | 0.0430 | 3.40 |
| O a | 0.9320 | 0.7899 | 0.6383 | 0.0202 | 0.0239 | 0.0269 | 0.0237 | 1.87 |
| O a | 0.6789 | 0.2347 | 0.2038 | 0.0198 | 0.0234 | 0.0283 | 0.0238 | 1.88 |
| O a | 0.5972 | 0.2028 | 0.6548 | 0.0233 | 0.0362 | 0.0493 | 0.0363 | 2.87 |
| O a | 0.1948 | 0.9992 | 0.4125 | 0.0220 | 0.0320 | 0.0372 | 0.0304 | 2.40 |
| O a | 0.1650 | 0.8641 | 0.7902 | 0.0206 | 0.0296 | 0.0631 | 0.0378 | 2.98 |
| O a | 0.9202 | 0.7079 | 0.9390 | 0.0222 | 0.0257 | 0.0424 | 0.0301 | 2.38 |
| Na a | 0.7756 | 0.2634 | 0.0056 | 0.0236 | 0.0338 | 0.0457 | 0.0343 | 2.71 |
| Na a | 0.1739 | 0.8381 | 0.9945 | 0.0224 | 0.0301 | 0.0608 | 0.0378 | 2.98 |
| Na a | 0.3994 | 0.0624 | 0.5437 | 0.0204 | 0.0291 | 0.0333 | 0.0276 | 2.18 |
| Na a | 0.0810 | 0.5821 | 0.5489 | 0.0201 | 0.0278 | 0.0326 | 0.0269 | 2.12 |
| Na a | 0.7352 | 0.7421 | 0.7833 | 0.0221 | 0.0238 | 0.0459 | 0.0306 | 2.41 |
| Na a | 0.1294 | 0.5563 | 0.2446 | 0.0209 | 0.0260 | 0.0327 | 0.0266 | 2.10 |
| Hg a | 0.8850 | 0.9882 | 0.5388 | 0.0187 | 0.0243 | 0.0262 | 0.0231 | 1.82 |
| Hg a | 0.3498 | 0.3566 | 0.8007 | 0.0202 | 0.0221 | 0.0318 | 0.0247 | 1.95 |
| Hg a | 0.4609 | 0.0656 | 0.2235 | 0.0198 | 0.0294 | 0.0307 | 0.0267 | 2.10 |
| Hg a | 0.6300 | 0.4841 | 0.2407 | 0.0177 | 0.0252 | 0.0318 | 0.0249 | 1.97 |

| T (K) | Mean U of H | Mean U of N | Mean U of O | Mean U of Na | Mean U of Hg |
| --- | --- | --- | --- | --- | --- |
| 0 | 0.0185 | 0.0039 | 0.0061 | 0.0056 | 0.0019 |
| 100 | 0.0242 | 0.0092 | 0.0133 | 0.0116 | 0.0085 |
| 200 | 0.0326 | 0.0167 | 0.0241 | 0.0209 | 0.0166 |
| 300 | 0.0417 | 0.0244 | 0.0353 | 0.0306 | 0.0248 |
| 400 | 0.0514 | 0.0322 | 0.0467 | 0.0405 | 0.0331 |
| 600 | 0.0717 | 0.0478 | 0.0695 | 0.0604 | 0.0496 |
| 900 | 0.1034 | 0.0713 | 0.1039 | 0.0903 | 0.0743 |

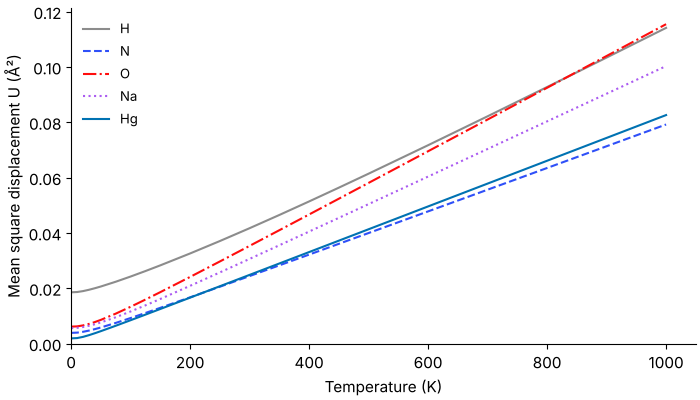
The harmonic mean square displacement along one direction in S16, averaged over directions and over each element's atoms. What remains at 0 K is zero-point motion.

#### The strongest X-ray line, worked through

For 1 0 −1, d = 6.5956 Å, so 2θ = 13.41° and sin θ/λ = 0.0758 per Å. Each element's sum is over its atoms in the calculated cell of 62, and holds their phases and thermal factors.

| Element | f (electrons) | Sum, real part | Imaginary part |
| --- | --- | --- | --- |
| H | 0.91 | −1.508 | 0.860 |
| N | 6.51 | 1.051 | −0.679 |
| O | 7.55 | 0.687 | 0.215 |
| Na | 10.16 | 1.869 | −2.017 |
| Hg | 77.61 | −2.185 | 2.133 |

Adding f times each sum gives |F| = 200.1 electrons. The line's strength is |F|² times the number of equivalent reflections, 2, times the Lorentz and polarisation factor (1 + cos²2θ)/(sin²θ·cos θ) = 143.7. Neutrons have the same form without the factor 1 + cos²2θ.

#### Lines

From 2θ = 3.1° to 70°, 580 distinct reflections reach 1% of the strongest for X-rays or for neutrons. These are the 150 strongest. Reflections that overlap are listed apart.

| h k l | d (Å) | 2θ (°) | Equivalents | X-ray F (electrons) | X-ray strength (strongest = 100) | Neutron F (fm) | Neutron strength (strongest = 100) |
| --- | --- | --- | --- | --- | --- | --- | --- |
| 0 0 1 | 12.1584 | 7.26 | 2 | 60.2 | 31.2 | 3.8 | 1.4 |
| 1 0 0 | 8.0514 | 10.98 | 2 | 110.4 | 45.7 | 31.2 | 42.9 |
| 0 1 0 | 8.0415 | 10.99 | 2 | 82.5 | 25.4 | 13.6 | 8.1 |
| 0 1 1 | 6.8711 | 12.87 | 2 | 72.4 | 14.2 | 7.4 | 1.8 |
| 1 0 −1 | 6.5956 | 13.41 | 2 | 200.1 | 100.0 | 11.5 | 3.9 |
| 0 1 −1 | 6.5545 | 13.50 | 2 | 98.5 | 23.9 | 28.0 | 23.0 |
| 0 0 2 | 6.0792 | 14.56 | 2 | 121.7 | 31.3 | 16.6 | 7.0 |
| 1 1 0 | 5.7090 | 15.51 | 2 | 71.0 | 9.4 | 32.5 | 23.5 |
| 1 −1 0 | 5.6706 | 15.61 | 2 | 91.4 | 15.3 | 14.3 | 4.5 |
| 1 1 1 | 5.2998 | 16.71 | 2 | 177.1 | 50.0 | 45.8 | 40.3 |
| −1 1 1 | 5.1563 | 17.18 | 2 | 154.7 | 36.0 | 13.5 | 3.3 |
| 1 −1 1 | 5.1222 | 17.30 | 2 | 143.2 | 30.5 | 42.3 | 32.2 |
| 0 1 2 | 4.9735 | 17.82 | 2 | 129.1 | 23.3 | 24.7 | 10.3 |
| 1 0 2 | 4.9452 | 17.92 | 2 | 235.6 | 76.7 | 32.5 | 17.7 |
| 1 0 −2 | 4.7631 | 18.61 | 2 | 153.2 | 30.0 | 16.6 | 4.3 |
| 0 1 −2 | 4.7342 | 18.73 | 2 | 172.9 | 37.7 | 28.7 | 12.7 |
| 1 1 2 | 4.3013 | 20.63 | 2 | 59.4 | 3.6 | 27.6 | 9.7 |
| −1 1 2 | 4.1647 | 21.32 | 2 | 102.8 | 10.2 | 35.5 | 15.0 |
| 1 −1 2 | 4.1289 | 21.50 | 2 | 163.6 | 25.4 | 47.9 | 27.0 |
| 0 0 3 | 4.0528 | 21.91 | 2 | 149.4 | 20.4 | 68.1 | 52.5 |
| 1 1 −2 | 4.0347 | 22.01 | 2 | 102.5 | 9.5 | 32.5 | 11.9 |
| 0 2 0 | 4.0207 | 22.09 | 2 | 152.6 | 20.9 | 34.6 | 13.3 |
| 0 2 1 | 3.8771 | 22.92 | 2 | 176.2 | 25.8 | 35.3 | 12.9 |
| 2 0 1 | 3.8669 | 22.98 | 2 | 191.9 | 30.4 | 35.1 | 12.7 |
| 2 0 −1 | 3.7780 | 23.53 | 2 | 106.7 | 8.9 | 25.9 | 6.6 |
| 0 2 −1 | 3.7604 | 23.64 | 2 | 115.7 | 10.4 | 27.2 | 7.2 |
| 0 1 3 | 3.6960 | 24.06 | 2 | 177.8 | 23.7 | 102.8 | 100.0 |
| 1 0 3 | 3.6781 | 24.18 | 2 | 73.4 | 4.0 | 43.2 | 17.5 |
| 2 1 0 | 3.6096 | 24.64 | 2 | 146.6 | 15.3 | 55.5 | 27.8 |
| 1 2 0 | 3.6069 | 24.66 | 2 | 48.0 | 1.6 | 37.8 | 12.9 |
| 2 −1 0 | 3.5901 | 24.78 | 2 | 76.6 | 4.1 | 64.5 | 37.2 |
| 1 −2 0 | 3.5875 | 24.80 | 2 | 79.5 | 4.5 | 39.4 | 13.9 |
| 1 0 −3 | 3.5647 | 24.96 | 2 | 103.6 | 7.5 | 67.4 | 40.1 |
| 0 1 −3 | 3.5469 | 25.09 | 2 | 53.2 | 1.9 | 74.2 | 48.1 |
| 1 2 1 | 3.5193 | 25.29 | 2 | 133.2 | 12.0 | 44.9 | 17.4 |
| 2 1 1 | 3.5164 | 25.31 | 2 | 146.7 | 14.5 | 90.3 | 69.9 |
| −1 2 1 | 3.4676 | 25.67 | 2 | 108.4 | 7.7 | 69.4 | 40.2 |
| 2 −1 1 | 3.4544 | 25.77 | 2 | 253.0 | 41.6 | 94.6 | 74.3 |
| 0 2 2 | 3.4355 | 25.91 | 2 | 134.4 | 11.6 | 67.3 | 37.2 |
| −2 1 1 | 3.4321 | 25.94 | 2 | 137.7 | 12.1 | 24.7 | 5.0 |
| 2 0 2 | 3.4184 | 26.05 | 2 | 41.9 | 1.1 | 55.7 | 25.2 |
| 1 −2 1 | 3.4147 | 26.07 | 2 | 147.5 | 13.8 | 68.7 | 38.3 |
| 1 2 −1 | 3.3996 | 26.19 | 2 | 300.1 | 56.5 | 101.9 | 83.4 |
| −1 1 3 | 3.3108 | 26.91 | 2 | 144.9 | 12.5 | 26.7 | 5.4 |
| 2 0 −2 | 3.2978 | 27.02 | 2 | 163.5 | 15.7 | 99.3 | 74.8 |
| 0 2 −2 | 3.2773 | 27.19 | 2 | 92.4 | 4.9 | 61.8 | 28.6 |
| 1 2 2 | 3.1921 | 27.93 | 2 | 132.0 | 9.5 | 5.6 | 0.2 |
| 2 1 2 | 3.1858 | 27.98 | 2 | 58.2 | 1.8 | 102.1 | 73.9 |
| −1 2 2 | 3.1287 | 28.51 | 2 | 128.4 | 8.7 | 64.0 | 28.0 |
| 2 −1 2 | 3.1076 | 28.70 | 2 | 154.2 | 12.3 | 116.8 | 92.1 |
| −2 1 2 | 3.0753 | 29.01 | 2 | 128.5 | 8.3 | 77.2 | 39.5 |
| 0 0 4 | 3.0396 | 29.36 | 2 | 200.3 | 19.7 | 27.3 | 4.8 |
| 2 1 −2 | 3.0276 | 29.48 | 2 | 168.9 | 13.9 | 81.3 | 42.5 |
| 1 2 −2 | 3.0191 | 29.56 | 2 | 88.6 | 3.8 | 84.1 | 45.1 |
| 2 2 0 | 2.8545 | 31.31 | 2 | 9.7 | 0.0 | 52.0 | 15.5 |
| 2 2 1 | 2.8194 | 31.71 | 2 | 194.0 | 15.7 | 16.9 | 1.6 |
| 1 0 −4 | 2.8078 | 31.85 | 2 | 131.7 | 7.2 | 52.9 | 15.5 |
| 2 0 −3 | 2.8020 | 31.91 | 2 | 175.4 | 12.7 | 30.8 | 5.2 |
| 0 1 −4 | 2.7963 | 31.98 | 2 | 52.5 | 1.1 | 46.6 | 12.0 |
| 0 2 −3 | 2.7840 | 32.13 | 2 | 196.1 | 15.6 | 17.9 | 1.8 |
| 1 2 3 | 2.7835 | 32.13 | 2 | 247.3 | 24.8 | 93.2 | 47.4 |
| 2 1 3 | 2.7766 | 32.21 | 2 | 250.9 | 25.4 | 75.4 | 30.9 |
| −2 2 1 | 2.7665 | 32.33 | 2 | 119.2 | 5.7 | 73.4 | 29.1 |
| 2 2 −1 | 2.7402 | 32.65 | 2 | 113.5 | 5.0 | 66.2 | 23.3 |
| 2 −1 3 | 2.7034 | 33.11 | 2 | 210.1 | 16.8 | 63.3 | 20.7 |
| 3 0 0 | 2.6838 | 33.36 | 2 | 47.6 | 0.8 | 46.4 | 11.0 |
| −2 1 3 | 2.6716 | 33.52 | 2 | 274.2 | 27.8 | 127.3 | 81.8 |
| 1 −1 4 | 2.6694 | 33.54 | 2 | 178.5 | 11.8 | 32.7 | 5.4 |
| 1 −2 3 | 2.6493 | 33.81 | 2 | 13.1 | 0.1 | 57.6 | 16.5 |
| 0 3 1 | 2.6463 | 33.85 | 2 | 118.9 | 5.1 | 42.3 | 8.9 |
| 3 0 1 | 2.6425 | 33.90 | 2 | 70.5 | 1.8 | 55.0 | 15.0 |
| 2 1 −3 | 2.6211 | 34.18 | 2 | 131.2 | 6.1 | 87.4 | 37.2 |
| 1 2 −3 | 2.6133 | 34.29 | 2 | 113.5 | 4.5 | 49.5 | 11.9 |
| 0 3 −1 | 2.5899 | 34.61 | 2 | 109.7 | 4.2 | 43.2 | 8.9 |
| 2 −2 2 | 2.5611 | 35.01 | 2 | 38.8 | 0.5 | 45.8 | 9.8 |
| 3 1 0 | 2.5509 | 35.15 | 2 | 229.7 | 17.6 | 89.2 | 36.8 |
| 3 −1 0 | 2.5406 | 35.30 | 2 | 165.8 | 9.1 | 78.1 | 28.0 |
| 1 3 1 | 2.5253 | 35.52 | 2 | 129.1 | 5.4 | 83.1 | 31.3 |
| 2 2 −2 | 2.5225 | 35.56 | 2 | 195.6 | 12.5 | 22.1 | 2.2 |
| 0 3 2 | 2.5004 | 35.89 | 2 | 174.2 | 9.7 | 92.4 | 38.0 |
| 3 0 2 | 2.4914 | 36.02 | 2 | 139.2 | 6.1 | 49.6 | 10.9 |
| 0 2 4 | 2.4867 | 36.09 | 2 | 242.1 | 18.5 | 103.8 | 47.4 |
| −3 1 1 | 2.4767 | 36.24 | 2 | 234.4 | 17.1 | 111.9 | 54.8 |
| 3 1 −1 | 2.4703 | 36.34 | 2 | 148.0 | 6.8 | 82.9 | 29.9 |
| 1 −3 1 | 2.4668 | 36.39 | 2 | 99.1 | 3.0 | 64.8 | 18.2 |
| 1 3 −1 | 2.4642 | 36.43 | 2 | 113.4 | 4.0 | 55.4 | 13.3 |
| 0 0 5 | 2.4317 | 36.94 | 2 | 156.4 | 7.3 | 86.5 | 31.6 |
| 3 0 −2 | 2.4206 | 37.11 | 2 | 55.7 | 0.9 | 47.8 | 9.5 |
| 0 3 −2 | 2.4076 | 37.32 | 2 | 154.4 | 7.0 | 69.5 | 20.0 |
| 2 2 3 | 2.4074 | 37.32 | 2 | 110.4 | 3.6 | 54.5 | 12.3 |
| 1 2 4 | 2.4005 | 37.43 | 2 | 64.3 | 1.2 | 48.9 | 9.9 |
| 2 0 −4 | 2.3816 | 37.74 | 2 | 153.5 | 6.7 | 81.8 | 27.1 |
| −1 3 2 | 2.3729 | 37.89 | 2 | 244.7 | 16.9 | 86.5 | 30.2 |
| 1 0 5 | 2.3534 | 38.21 | 2 | 157.5 | 6.9 | 81.6 | 26.4 |
| 2 −1 4 | 2.3336 | 38.55 | 2 | 190.4 | 9.9 | 50.7 | 10.0 |
| 2 −2 3 | 2.3138 | 38.89 | 2 | 152.9 | 6.2 | 63.0 | 15.3 |
| 1 −3 2 | 2.3126 | 38.91 | 2 | 163.0 | 7.1 | 50.9 | 9.9 |
| 1 0 −5 | 2.3031 | 39.08 | 2 | 231.2 | 14.1 | 78.7 | 23.6 |
| 1 1 5 | 2.2907 | 39.30 | 2 | 147.0 | 5.6 | 50.5 | 9.6 |
| 0 3 3 | 2.2904 | 39.31 | 2 | 93.7 | 2.3 | 51.8 | 10.1 |
| 3 0 3 | 2.2789 | 39.51 | 2 | 115.7 | 3.5 | 73.5 | 20.2 |
| 2 1 −4 | 2.2614 | 39.83 | 2 | 160.8 | 6.5 | 55.8 | 11.5 |
| 1 2 −4 | 2.2549 | 39.95 | 2 | 208.9 | 11.0 | 51.6 | 9.8 |
| 2 3 0 | 2.2381 | 40.26 | 2 | 182.0 | 8.2 | 86.6 | 27.1 |
| 1 −1 5 | 2.2279 | 40.46 | 2 | 116.0 | 3.3 | 57.3 | 11.8 |
| 2 −3 0 | 2.2242 | 40.52 | 2 | 247.3 | 14.9 | 87.5 | 27.4 |
| 1 3 3 | 2.2193 | 40.62 | 2 | 119.5 | 3.5 | 64.8 | 14.9 |
| 3 −2 1 | 2.1905 | 41.18 | 2 | 167.5 | 6.6 | 50.4 | 8.8 |
| 0 3 −3 | 2.1848 | 41.29 | 2 | 175.9 | 7.2 | 59.1 | 12.1 |
| 2 −3 1 | 2.1799 | 41.39 | 2 | 108.6 | 2.7 | 52.8 | 9.6 |
| 3 2 −1 | 2.1786 | 41.41 | 2 | 105.7 | 2.6 | 64.9 | 14.5 |
| 2 3 −1 | 2.1763 | 41.46 | 2 | 112.9 | 3.0 | 53.4 | 9.8 |
| 3 −1 3 | 2.1730 | 41.52 | 2 | 175.6 | 7.1 | 58.1 | 11.5 |
| 1 −3 3 | 2.1169 | 42.68 | 2 | 174.3 | 6.6 | 63.6 | 13.2 |
| 1 3 −3 | 2.1004 | 43.03 | 2 | 156.6 | 5.2 | 53.3 | 9.1 |
| 2 1 5 | 2.0732 | 43.62 | 2 | 151.8 | 4.8 | 76.1 | 18.2 |
| 2 −2 4 | 2.0644 | 43.82 | 2 | 121.1 | 3.0 | 70.7 | 15.5 |
| 3 2 −2 | 2.0608 | 43.90 | 2 | 133.2 | 3.6 | 58.5 | 10.6 |
| 4 0 0 | 2.0129 | 45.00 | 2 | 155.7 | 4.7 | 84.8 | 21.4 |
| 3 2 3 | 2.0127 | 45.01 | 2 | 156.6 | 4.7 | 63.3 | 11.9 |
| 4 0 −1 | 1.9735 | 45.95 | 2 | 22.8 | 0.1 | 56.0 | 9.0 |
| 1 4 0 | 1.9536 | 46.44 | 2 | 207.5 | 7.7 | 68.7 | 13.3 |
| 1 −4 0 | 1.9474 | 46.60 | 2 | 161.9 | 4.7 | 57.2 | 9.2 |
| 0 4 3 | 1.8388 | 49.53 | 2 | 148.8 | 3.4 | 59.5 | 8.9 |
| 4 1 −2 | 1.8350 | 49.64 | 2 | 173.6 | 4.7 | 59.2 | 8.8 |
| 2 4 1 | 1.8006 | 50.66 | 2 | 106.5 | 1.7 | 81.8 | 16.2 |
| 3 −3 2 | 1.8006 | 50.66 | 2 | 164.5 | 4.0 | 66.8 | 10.8 |
| 1 −3 5 | 1.7250 | 53.05 | 2 | 174.0 | 4.0 | 71.9 | 11.7 |
| 1 3 −5 | 1.7080 | 53.62 | 2 | 59.7 | 0.5 | 66.0 | 9.7 |
| 2 −4 2 | 1.7073 | 53.64 | 2 | 181.9 | 4.3 | 64.8 | 9.3 |
| 4 1 4 | 1.6837 | 54.45 | 2 | 168.1 | 3.5 | 65.3 | 9.2 |
| −3 2 5 | 1.6384 | 56.09 | 2 | 75.7 | 0.7 | 68.0 | 9.5 |
| 2 −3 5 | 1.6244 | 56.62 | 2 | 93.5 | 1.0 | 71.7 | 10.4 |
| −1 3 6 | 1.6123 | 57.08 | 2 | 141.8 | 2.3 | 67.8 | 9.2 |
| 3 2 −5 | 1.5993 | 57.59 | 2 | 106.8 | 1.3 | 79.1 | 12.4 |
| 3 −4 1 | 1.5864 | 58.10 | 2 | 172.7 | 3.2 | 67.5 | 8.9 |
| 5 0 2 | 1.5718 | 58.69 | 2 | 122.1 | 1.6 | 69.9 | 9.4 |
| 5 1 −1 | 1.5582 | 59.25 | 2 | 90.6 | 0.8 | 74.5 | 10.5 |
| 3 3 5 | 1.5475 | 59.71 | 2 | 83.6 | 0.7 | 70.9 | 9.4 |
| 0 0 8 | 1.5198 | 60.91 | 2 | 52.3 | 0.3 | 81.9 | 12.2 |
| −3 4 3 | 1.5003 | 61.78 | 2 | 148.1 | 2.1 | 77.0 | 10.5 |
| 5 −2 0 | 1.4914 | 62.20 | 2 | 126.5 | 1.5 | 76.8 | 10.4 |
| 1 −5 3 | 1.4475 | 64.30 | 2 | 138.3 | 1.6 | 88.4 | 13.1 |
| 4 1 6 | 1.4440 | 64.48 | 2 | 104.4 | 0.9 | 80.9 | 10.9 |
| 2 0 8 | 1.4405 | 64.65 | 2 | 104.2 | 0.9 | 72.5 | 8.7 |
| 3 1 −7 | 1.4014 | 66.69 | 2 | 170.9 | 2.3 | 81.4 | 10.6 |
| −5 2 3 | 1.3919 | 67.20 | 2 | 127.9 | 1.3 | 76.7 | 9.3 |
| −2 3 7 | 1.3831 | 67.69 | 2 | 180.5 | 2.5 | 78.9 | 9.7 |
| 5 2 −3 | 1.3807 | 67.82 | 2 | 63.6 | 0.3 | 77.3 | 9.3 |
| 1 5 5 | 1.3609 | 68.95 | 2 | 83.5 | 0.5 | 81.4 | 10.1 |

### Limits

As a test, six supercells were drawn from the harmonic phonons' own distribution of displacements, with zero-point motion. This is the rms force that the harmonic constants miss in them, as a share of the whole, at the first of 100, 300 and 600 K where it passes 40%. The test's supercell is smaller than the phonons', and has harmonic constants of its own. A large share need not shift an element's mean frequency much.

| T (K) | All atoms of S16 | H | N | O | Na | Hg |
| --- | --- | --- | --- | --- | --- | --- |
| 100 | 27% | 43% | 20% | 30% | 31% | 25% |
| 300 | 41% | 46% | 27% | 49% | 48% | 42% |

Texture, absorption, anomalous scattering and diffuse scattering are left out. Neutrons are strongly absorbed by natural Hg, and that absorption is left out. With the force constants interpolated between the supercell's own wave vectors, S16 has imaginary modes down to 0.14i THz, which are left out of any sum that meets them. At q = (0, 1/8, 1/8) in the conventional cell's reciprocal axes, interpolation gives 0.14i THz, and a supercell that holds that wave vector gives 0.27 THz. So that mode is an artefact of the interpolation. In S16 41% of the rms force at 300 K isn't harmonic, so its values at that temperature and above are rough. For H in S16 43% of the rms force isn't harmonic at 100 K, so that element's motion is rough from there. No separate long-range electric term is added to the phonons, so the splitting of longitudinal from transverse optical modes is missing at Γ and rough near it. Ordinary hydrogen gives neutrons a large incoherent background, and the deuteride's strengths would differ.

## Local structure and the atoms' vibrations of polymorph S16

The phonons here are calculated in the learned interatomic potential that was used for the structure search.

Total scattering and X-ray absorption fine structure see distances between atoms, blurred by vibration. Neighbours tend to move together, so the blur is less than their separate motions would give. For two atoms joined by the unit vector d, the mean square relative displacement is σ² = d·U₁·d + d·U₂·d − 2⟨(d·u₁)(d·u₂)⟩, where U is an atom's own mean square displacement and the last term is summed over all the phonons with their phases.

### Polymorph S16

The phonons are the learned potential's, from a supercell of 3224 atoms and a mesh of 8×8×4 wave vectors. Distances are those of its static structure, with no thermal expansion.

#### Near contacts

Each row is a set of contacts that symmetry makes equal, in the first shell of its two elements. Two elements are listed if their shortest distance is within 1.25 times the larger of their nearest-neighbour distances. A shell ends at the widest gap in their distances that begins within 1.35 times the shortest. σ² is in Å². The last column is the share of the two atoms' separate motion at 300 K that their moving together removes.

| Pair | Length (Å) | In the primitive cell | σ² at 20 K | σ² at 100 K | σ² at 200 K | σ² at 300 K | σ² at 450 K | σ² at 600 K | Correlation |
| --- | --- | --- | --- | --- | --- | --- | --- | --- | --- |
| H–O | 0.972 | 1 | 0.0049 | 0.0049 | 0.0049 | 0.0049 | 0.0049 | 0.0049 | 92% |
| H–O | 0.978 | 1 | 0.0051 | 0.0051 | 0.0051 | 0.0051 | 0.0051 | 0.0051 | 91% |
| Na–H | 2.617 | 1 | 0.0217 | 0.0228 | 0.0256 | 0.0295 | 0.0367 | 0.0449 | 51% |
| Na–H | 2.655 | 1 | 0.0220 | 0.0234 | 0.0270 | 0.0318 | 0.0402 | 0.0496 | 55% |
| Na–H | 3.135 | 1 | 0.0278 | 0.0341 | 0.0477 | 0.0634 | 0.0885 | 0.1145 | 29% |
| Hg–H | 2.426 | 1 | 0.0116 | 0.0117 | 0.0119 | 0.0123 | 0.0132 | 0.0145 | 78% |
| Hg–H | 2.498 | 1 | 0.0135 | 0.0137 | 0.0141 | 0.0148 | 0.0165 | 0.0187 | 72% |
| Hg–H | 2.610 | 1 | 0.0153 | 0.0156 | 0.0164 | 0.0178 | 0.0206 | 0.0241 | 69% |
| N–O | 1.212 | 1 | 0.0015 | 0.0015 | 0.0015 | 0.0016 | 0.0016 | 0.0017 | 97% |
| N–O | 1.217 | 1 | 0.0015 | 0.0015 | 0.0016 | 0.0016 | 0.0016 | 0.0017 | 97% |
| N–O | 1.222 | 1 | 0.0015 | 0.0016 | 0.0016 | 0.0016 | 0.0016 | 0.0017 | 97% |
| N–O | 1.224 | 1 | 0.0016 | 0.0016 | 0.0016 | 0.0016 | 0.0017 | 0.0017 | 97% |
| N–O | 1.227 | 1 | 0.0016 | 0.0016 | 0.0016 | 0.0016 | 0.0017 | 0.0018 | 96% |
| N–O | 1.228 | 1 | 0.0016 | 0.0016 | 0.0016 | 0.0016 | 0.0017 | 0.0018 | 97% |
| N–O | 1.228 | 1 | 0.0016 | 0.0016 | 0.0016 | 0.0016 | 0.0017 | 0.0018 | 96% |
| N–O | 1.229 | 1 | 0.0016 | 0.0016 | 0.0016 | 0.0016 | 0.0017 | 0.0018 | 96% |
| N–O | 1.233 | 1 | 0.0016 | 0.0016 | 0.0016 | 0.0017 | 0.0017 | 0.0018 | 97% |
| N–O | 1.236 | 1 | 0.0016 | 0.0016 | 0.0017 | 0.0017 | 0.0017 | 0.0018 | 97% |
| N–O | 1.241 | 1 | 0.0017 | 0.0017 | 0.0017 | 0.0017 | 0.0018 | 0.0019 | 96% |
| N–O | 1.241 | 1 | 0.0016 | 0.0017 | 0.0017 | 0.0017 | 0.0018 | 0.0019 | 96% |
| N–O | 1.242 | 1 | 0.0016 | 0.0017 | 0.0017 | 0.0017 | 0.0017 | 0.0019 | 96% |
| N–O | 1.243 | 1 | 0.0017 | 0.0017 | 0.0017 | 0.0018 | 0.0019 | 0.0020 | 97% |
| N–O | 1.244 | 1 | 0.0017 | 0.0017 | 0.0017 | 0.0017 | 0.0017 | 0.0018 | 96% |
| N–O | 1.245 | 1 | 0.0017 | 0.0017 | 0.0017 | 0.0017 | 0.0018 | 0.0019 | 96% |
| N–O | 1.245 | 1 | 0.0017 | 0.0017 | 0.0017 | 0.0017 | 0.0018 | 0.0019 | 97% |
| N–O | 1.247 | 1 | 0.0017 | 0.0017 | 0.0017 | 0.0017 | 0.0018 | 0.0019 | 96% |
| N–O | 1.250 | 1 | 0.0017 | 0.0017 | 0.0017 | 0.0018 | 0.0018 | 0.0020 | 96% |
| N–O | 1.251 | 1 | 0.0017 | 0.0017 | 0.0017 | 0.0018 | 0.0019 | 0.0020 | 97% |
| N–O | 1.252 | 1 | 0.0017 | 0.0017 | 0.0018 | 0.0018 | 0.0019 | 0.0021 | 97% |
| N–O | 1.253 | 1 | 0.0017 | 0.0017 | 0.0018 | 0.0018 | 0.0019 | 0.0020 | 97% |
| N–O | 1.253 | 1 | 0.0017 | 0.0017 | 0.0018 | 0.0018 | 0.0019 | 0.0021 | 96% |
| N–O | 1.254 | 1 | 0.0017 | 0.0017 | 0.0018 | 0.0018 | 0.0019 | 0.0020 | 96% |
| N–O | 1.255 | 1 | 0.0017 | 0.0017 | 0.0018 | 0.0018 | 0.0019 | 0.0020 | 95% |
| N–O | 1.256 | 1 | 0.0017 | 0.0017 | 0.0018 | 0.0018 | 0.0019 | 0.0021 | 95% |
| N–O | 1.257 | 1 | 0.0017 | 0.0017 | 0.0017 | 0.0018 | 0.0018 | 0.0019 | 96% |
| N–O | 1.257 | 1 | 0.0018 | 0.0018 | 0.0018 | 0.0018 | 0.0019 | 0.0021 | 95% |
| N–O | 1.258 | 1 | 0.0017 | 0.0018 | 0.0018 | 0.0018 | 0.0019 | 0.0020 | 96% |
| N–O | 1.262 | 1 | 0.0018 | 0.0018 | 0.0018 | 0.0019 | 0.0020 | 0.0021 | 95% |
| N–O | 1.284 | 1 | 0.0019 | 0.0019 | 0.0020 | 0.0020 | 0.0021 | 0.0023 | 96% |
| N–O | 1.285 | 1 | 0.0019 | 0.0019 | 0.0019 | 0.0019 | 0.0020 | 0.0022 | 96% |
| N–O | 1.293 | 1 | 0.0020 | 0.0020 | 0.0020 | 0.0021 | 0.0022 | 0.0024 | 96% |
| N–O | 1.303 | 1 | 0.0020 | 0.0020 | 0.0021 | 0.0021 | 0.0023 | 0.0025 | 95% |
| N–O | 1.307 | 1 | 0.0020 | 0.0020 | 0.0021 | 0.0021 | 0.0022 | 0.0025 | 95% |
| N–O | 1.312 | 1 | 0.0020 | 0.0020 | 0.0021 | 0.0021 | 0.0022 | 0.0025 | 95% |
| Na–N | 2.836 | 1 | 0.0056 | 0.0069 | 0.0101 | 0.0139 | 0.0199 | 0.0260 | 70% |
| Na–N | 2.838 | 1 | 0.0057 | 0.0067 | 0.0097 | 0.0132 | 0.0188 | 0.0246 | 73% |
| Na–N | 2.850 | 1 | 0.0060 | 0.0070 | 0.0102 | 0.0141 | 0.0201 | 0.0263 | 72% |
| Na–N | 2.861 | 1 | 0.0058 | 0.0071 | 0.0104 | 0.0144 | 0.0206 | 0.0269 | 66% |
| Na–N | 2.921 | 1 | 0.0067 | 0.0101 | 0.0164 | 0.0234 | 0.0341 | 0.0450 | 51% |
| Na–N | 2.989 | 1 | 0.0070 | 0.0090 | 0.0142 | 0.0200 | 0.0290 | 0.0381 | 63% |
| Na–N | 2.992 | 1 | 0.0072 | 0.0109 | 0.0181 | 0.0258 | 0.0377 | 0.0497 | 45% |
| Na–N | 3.004 | 1 | 0.0074 | 0.0104 | 0.0169 | 0.0240 | 0.0350 | 0.0462 | 52% |
| Na–N | 3.102 | 1 | 0.0065 | 0.0098 | 0.0159 | 0.0225 | 0.0328 | 0.0433 | 59% |
| Na–N | 3.159 | 1 | 0.0074 | 0.0110 | 0.0182 | 0.0261 | 0.0381 | 0.0503 | 43% |
| Na–N | 3.167 | 1 | 0.0084 | 0.0126 | 0.0212 | 0.0305 | 0.0448 | 0.0592 | 62% |
| Na–N | 3.188 | 1 | 0.0074 | 0.0104 | 0.0168 | 0.0239 | 0.0348 | 0.0459 | 51% |
| Na–N | 3.213 | 1 | 0.0069 | 0.0092 | 0.0144 | 0.0202 | 0.0293 | 0.0386 | 54% |
| Na–N | 3.219 | 1 | 0.0093 | 0.0157 | 0.0274 | 0.0398 | 0.0586 | 0.0777 | 38% |
| Na–N | 3.226 | 1 | 0.0065 | 0.0088 | 0.0137 | 0.0193 | 0.0279 | 0.0367 | 59% |
| Na–N | 3.245 | 1 | 0.0068 | 0.0090 | 0.0141 | 0.0197 | 0.0286 | 0.0376 | 54% |
| Na–N | 3.254 | 1 | 0.0069 | 0.0095 | 0.0151 | 0.0214 | 0.0310 | 0.0408 | 58% |
| Na–N | 3.270 | 1 | 0.0071 | 0.0096 | 0.0152 | 0.0215 | 0.0313 | 0.0412 | 53% |
| Na–N | 3.290 | 1 | 0.0067 | 0.0094 | 0.0151 | 0.0213 | 0.0310 | 0.0408 | 49% |
| Na–N | 3.291 | 1 | 0.0075 | 0.0104 | 0.0168 | 0.0238 | 0.0347 | 0.0458 | 53% |
| Na–N | 3.306 | 1 | 0.0069 | 0.0097 | 0.0154 | 0.0218 | 0.0317 | 0.0417 | 55% |
| Na–N | 3.309 | 1 | 0.0067 | 0.0087 | 0.0134 | 0.0188 | 0.0271 | 0.0356 | 60% |
| Na–N | 3.311 | 1 | 0.0060 | 0.0078 | 0.0119 | 0.0166 | 0.0239 | 0.0314 | 64% |
| Na–N | 3.342 | 1 | 0.0062 | 0.0080 | 0.0121 | 0.0169 | 0.0243 | 0.0319 | 57% |
| Na–N | 3.357 | 1 | 0.0081 | 0.0122 | 0.0203 | 0.0290 | 0.0425 | 0.0562 | 34% |
| Na–N | 3.376 | 1 | 0.0070 | 0.0100 | 0.0162 | 0.0230 | 0.0336 | 0.0442 | 54% |
| Na–N | 3.386 | 1 | 0.0094 | 0.0159 | 0.0277 | 0.0402 | 0.0593 | 0.0785 | 30% |
| Na–N | 3.407 | 1 | 0.0074 | 0.0108 | 0.0176 | 0.0250 | 0.0365 | 0.0482 | 49% |
| Na–N | 3.518 | 1 | 0.0075 | 0.0109 | 0.0179 | 0.0255 | 0.0373 | 0.0492 | 44% |
| Na–N | 3.620 | 1 | 0.0107 | 0.0206 | 0.0371 | 0.0542 | 0.0802 | 0.1064 | 11% |
| Na–N | 3.651 | 1 | 0.0099 | 0.0182 | 0.0324 | 0.0472 | 0.0698 | 0.0925 | 12% |
| Na–N | 3.697 | 1 | 0.0114 | 0.0227 | 0.0411 | 0.0603 | 0.0894 | 0.1187 | 15% |
| Na–N | 3.740 | 1 | 0.0115 | 0.0241 | 0.0441 | 0.0648 | 0.0962 | 0.1278 | 11% |
| Na–O | 2.305 | 1 | 0.0055 | 0.0061 | 0.0082 | 0.0109 | 0.0152 | 0.0198 | 78% |
| Na–O | 2.328 | 1 | 0.0067 | 0.0077 | 0.0110 | 0.0151 | 0.0215 | 0.0282 | 66% |
| Na–O | 2.328 | 1 | 0.0061 | 0.0072 | 0.0102 | 0.0139 | 0.0198 | 0.0259 | 71% |
| Na–O | 2.332 | 1 | 0.0060 | 0.0066 | 0.0089 | 0.0119 | 0.0167 | 0.0218 | 73% |
| Na–O | 2.335 | 1 | 0.0065 | 0.0072 | 0.0097 | 0.0130 | 0.0184 | 0.0239 | 70% |
| Na–O | 2.350 | 1 | 0.0066 | 0.0075 | 0.0103 | 0.0138 | 0.0196 | 0.0256 | 71% |
| Na–O | 2.357 | 1 | 0.0072 | 0.0084 | 0.0123 | 0.0170 | 0.0244 | 0.0320 | 67% |
| Na–O | 2.358 | 1 | 0.0069 | 0.0083 | 0.0124 | 0.0172 | 0.0247 | 0.0325 | 69% |
| Na–O | 2.365 | 1 | 0.0077 | 0.0090 | 0.0133 | 0.0185 | 0.0266 | 0.0350 | 68% |
| Na–O | 2.373 | 1 | 0.0079 | 0.0095 | 0.0143 | 0.0200 | 0.0289 | 0.0380 | 65% |
| Na–O | 2.378 | 1 | 0.0068 | 0.0080 | 0.0116 | 0.0160 | 0.0229 | 0.0301 | 67% |
| Na–O | 2.380 | 1 | 0.0079 | 0.0096 | 0.0144 | 0.0201 | 0.0291 | 0.0382 | 66% |
| Na–O | 2.387 | 1 | 0.0074 | 0.0088 | 0.0128 | 0.0177 | 0.0254 | 0.0333 | 61% |
| Na–O | 2.393 | 1 | 0.0079 | 0.0094 | 0.0139 | 0.0192 | 0.0277 | 0.0365 | 63% |
| Na–O | 2.397 | 1 | 0.0069 | 0.0082 | 0.0120 | 0.0164 | 0.0235 | 0.0309 | 66% |
| Na–O | 2.403 | 1 | 0.0069 | 0.0082 | 0.0120 | 0.0164 | 0.0235 | 0.0309 | 63% |
| Na–O | 2.410 | 1 | 0.0072 | 0.0090 | 0.0136 | 0.0189 | 0.0273 | 0.0359 | 60% |
| Na–O | 2.421 | 1 | 0.0074 | 0.0090 | 0.0135 | 0.0188 | 0.0271 | 0.0357 | 60% |
| Na–O | 2.421 | 1 | 0.0082 | 0.0107 | 0.0167 | 0.0236 | 0.0343 | 0.0453 | 52% |
| Na–O | 2.423 | 1 | 0.0076 | 0.0092 | 0.0138 | 0.0191 | 0.0276 | 0.0362 | 65% |
| Na–O | 2.430 | 1 | 0.0073 | 0.0088 | 0.0130 | 0.0180 | 0.0259 | 0.0340 | 63% |
| Na–O | 2.447 | 1 | 0.0078 | 0.0097 | 0.0148 | 0.0207 | 0.0300 | 0.0394 | 54% |
| Na–O | 2.448 | 1 | 0.0082 | 0.0103 | 0.0158 | 0.0222 | 0.0322 | 0.0424 | 64% |
| Na–O | 2.457 | 1 | 0.0085 | 0.0117 | 0.0189 | 0.0270 | 0.0394 | 0.0520 | 48% |
| Na–O | 2.472 | 1 | 0.0091 | 0.0119 | 0.0190 | 0.0270 | 0.0395 | 0.0521 | 72% |
| Na–O | 2.484 | 1 | 0.0084 | 0.0114 | 0.0182 | 0.0257 | 0.0375 | 0.0494 | 53% |
| Na–O | 2.485 | 1 | 0.0087 | 0.0116 | 0.0184 | 0.0261 | 0.0380 | 0.0502 | 59% |
| Na–O | 2.492 | 1 | 0.0096 | 0.0134 | 0.0219 | 0.0313 | 0.0458 | 0.0606 | 61% |
| Na–O | 2.493 | 1 | 0.0104 | 0.0141 | 0.0229 | 0.0328 | 0.0481 | 0.0635 | 52% |
| Na–O | 2.506 | 1 | 0.0091 | 0.0126 | 0.0204 | 0.0290 | 0.0424 | 0.0560 | 56% |
| Na–O | 2.508 | 1 | 0.0087 | 0.0112 | 0.0176 | 0.0248 | 0.0362 | 0.0477 | 56% |
| Na–O | 2.526 | 1 | 0.0100 | 0.0143 | 0.0236 | 0.0339 | 0.0497 | 0.0657 | 54% |
| Na–O | 2.547 | 1 | 0.0098 | 0.0137 | 0.0221 | 0.0315 | 0.0461 | 0.0610 | 38% |
| Na–O | 2.552 | 1 | 0.0096 | 0.0136 | 0.0223 | 0.0319 | 0.0468 | 0.0619 | 40% |
| Na–O | 2.560 | 1 | 0.0095 | 0.0147 | 0.0249 | 0.0359 | 0.0527 | 0.0698 | 43% |
| Na–O | 2.582 | 1 | 0.0118 | 0.0178 | 0.0302 | 0.0437 | 0.0645 | 0.0855 | 27% |
| Na–O | 2.598 | 1 | 0.0130 | 0.0265 | 0.0485 | 0.0713 | 0.1060 | 0.1408 | 15% |
| Na–O | 2.625 | 1 | 0.0099 | 0.0154 | 0.0261 | 0.0376 | 0.0552 | 0.0731 | 36% |
| Na–O | 2.686 | 1 | 0.0107 | 0.0170 | 0.0291 | 0.0421 | 0.0620 | 0.0821 | 28% |
| Na–O | 2.704 | 1 | 0.0141 | 0.0279 | 0.0509 | 0.0749 | 0.1112 | 0.1478 | 7% |
| Na–O | 2.731 | 1 | 0.0130 | 0.0241 | 0.0433 | 0.0634 | 0.0940 | 0.1248 | 8% |
| Na–O | 2.733 | 1 | 0.0141 | 0.0274 | 0.0498 | 0.0730 | 0.1084 | 0.1441 | 13% |
| Hg–O | 1.977 | 1 | 0.0019 | 0.0019 | 0.0020 | 0.0022 | 0.0026 | 0.0032 | 95% |
| Hg–O | 2.075 | 1 | 0.0023 | 0.0023 | 0.0027 | 0.0032 | 0.0042 | 0.0053 | 92% |
| Hg–O | 2.080 | 1 | 0.0024 | 0.0026 | 0.0030 | 0.0036 | 0.0048 | 0.0060 | 90% |
| Hg–O | 2.132 | 1 | 0.0026 | 0.0030 | 0.0038 | 0.0049 | 0.0067 | 0.0087 | 87% |
| Hg–O | 2.149 | 1 | 0.0027 | 0.0030 | 0.0038 | 0.0049 | 0.0068 | 0.0087 | 90% |
| Hg–O | 2.156 | 1 | 0.0028 | 0.0031 | 0.0041 | 0.0053 | 0.0073 | 0.0094 | 88% |
| Hg–O | 2.185 | 1 | 0.0030 | 0.0035 | 0.0045 | 0.0058 | 0.0081 | 0.0105 | 86% |
| Hg–O | 2.248 | 1 | 0.0030 | 0.0035 | 0.0047 | 0.0063 | 0.0088 | 0.0114 | 88% |
| Hg–O | 2.337 | 1 | 0.0039 | 0.0050 | 0.0074 | 0.0103 | 0.0148 | 0.0194 | 82% |
| Hg–O | 2.358 | 1 | 0.0047 | 0.0071 | 0.0116 | 0.0166 | 0.0242 | 0.0319 | 62% |
| Hg–O | 2.483 | 1 | 0.0053 | 0.0078 | 0.0128 | 0.0183 | 0.0267 | 0.0353 | 62% |
| Hg–O | 2.494 | 1 | 0.0056 | 0.0084 | 0.0140 | 0.0200 | 0.0294 | 0.0388 | 67% |
| Hg–O | 2.520 | 1 | 0.0053 | 0.0076 | 0.0124 | 0.0176 | 0.0257 | 0.0340 | 70% |
| Hg–O | 2.561 | 1 | 0.0065 | 0.0109 | 0.0189 | 0.0274 | 0.0405 | 0.0536 | 62% |
| Hg–O | 2.591 | 1 | 0.0053 | 0.0092 | 0.0160 | 0.0232 | 0.0341 | 0.0452 | 49% |
| Hg–O | 2.594 | 1 | 0.0054 | 0.0079 | 0.0132 | 0.0189 | 0.0277 | 0.0366 | 62% |
| Hg–O | 2.608 | 1 | 0.0072 | 0.0123 | 0.0217 | 0.0316 | 0.0467 | 0.0619 | 52% |

Where a shell is narrow, a measurement sees its thermal σ² and the static variance of its lengths added together. By kind, and split at any gap of over 0.2 Å, these are:

| Pair | Contacts in the primitive cell | Mean length (Å) | Static variance (Å²) | Thermal σ² at 20 K (Å²) | At 300 K | Range of lengths (Å) | Range of σ² at 300 K |
| --- | --- | --- | --- | --- | --- | --- | --- |
| H–O | 2 | 0.975 | 0.0000 | 0.0050 | 0.0050 | 0.972 to 0.978 | 0.0049 to 0.0051 |
| Na–H from 2.62 Å | 2 | 2.636 | 0.0004 | 0.0219 | 0.0306 | 2.617 to 2.655 | 0.0295 to 0.0318 |
| Na–H from 3.13 Å | 1 | 3.135 | 0.0000 | 0.0278 | 0.0634 | 3.135 to 3.135 | 0.0634 to 0.0634 |
| Hg–H | 3 | 2.511 | 0.0057 | 0.0135 | 0.0149 | 2.426 to 2.610 | 0.0123 to 0.0178 |
| N–O | 36 | 1.251 | 0.0006 | 0.0017 | 0.0018 | 1.212 to 1.312 | 0.0016 to 0.0021 |
| Na–N | 33 | 3.240 | 0.0575 | 0.0075 | 0.0267 | 2.836 to 3.740 | 0.0132 to 0.0648 |
| Na–O | 42 | 2.465 | 0.0128 | 0.0086 | 0.0276 | 2.305 to 2.733 | 0.0109 to 0.0749 |
| Hg–O | 17 | 2.326 | 0.0434 | 0.0041 | 0.0130 | 1.977 to 2.608 | 0.0022 to 0.0316 |

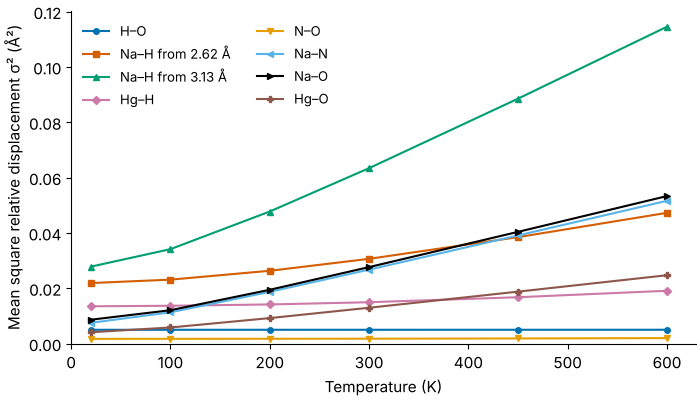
The mean σ² of each kind of near contact in S16. A stiff bond has a small value that rises slowly.

#### Pair distribution

Every pair within 13.5 Å adds a Gaussian of variance σ² at its distance. With ρᵢⱼ(r) the pairs of two elements per Å and per atom, each counted from both of its atoms, ρ the atoms per Å³ and w an element's weight, G(r) = Σ wᵢ·wⱼ·ρᵢⱼ(r)/(⟨w⟩²·r) − 4πr·ρ. Here ρ = 1/12.411. For X-rays w is taken as the atomic number, and for neutrons it is the natural element's scattering length in pymatgen's table. That length is negative for H, whose pairs with the other elements give negative peaks. At 300 K, in 1/Å²:

| r (Å) | X-rays | neutrons |
| --- | --- | --- |
| 1.20 | 0.52 | 5.17 |
| 1.30 | 0.14 | 4.04 |
| 1.40 | −1.38 | −1.27 |
| 1.50 | −1.52 | −1.53 |
| 1.60 | −1.62 | −1.64 |
| 1.70 | −1.72 | −1.75 |
| 1.80 | −1.82 | −1.86 |
| 1.90 | −1.75 | −1.88 |
| 2.00 | −0.96 | −1.56 |
| 2.10 | 0.68 | 0.30 |
| 2.20 | 1.12 | 1.47 |
| 2.30 | −0.53 | −1.27 |
| 2.40 | −0.50 | −1.42 |
| 2.50 | −0.49 | −1.52 |
| 2.60 | −0.57 | −1.52 |
| 2.70 | −0.42 | −1.15 |
| 2.80 | 0.26 | −0.24 |
| 2.90 | 0.80 | 0.62 |
| 3.00 | 0.64 | 0.92 |
| 3.10 | 0.29 | 1.01 |
| 3.20 | −0.08 | 0.99 |
| 3.30 | −0.44 | 0.86 |
| 3.40 | −0.63 | 0.67 |
| 3.50 | −0.41 | 0.47 |
| 3.60 | 0.09 | 0.27 |
| 3.70 | 0.07 | 0.01 |
| 3.80 | −0.54 | −0.24 |
| 3.90 | −0.75 | −0.25 |
| 4.00 | −0.31 | 0.08 |
| 4.10 | −0.10 | 0.32 |
| 4.20 | −0.29 | 0.29 |
| 4.30 | −0.48 | 0.16 |
| 4.40 | −0.64 | 0.02 |
| 4.50 | −0.67 | −0.01 |
| 4.60 | −0.48 | 0.09 |
| 4.70 | −0.16 | 0.21 |
| 4.80 | 0.13 | 0.25 |
| 4.90 | 0.26 | 0.24 |
| 5.00 | 0.26 | 0.23 |
| 5.10 | 0.18 | 0.25 |
| 5.20 | 0.05 | 0.26 |
| 5.30 | −0.10 | 0.18 |
| 5.40 | −0.13 | 0.07 |
| 5.50 | 0.06 | −0.03 |
| 5.60 | 0.44 | −0.11 |
| 5.70 | 0.85 | −0.21 |
| 5.80 | 1.14 | −0.34 |
| 5.90 | 1.16 | −0.45 |
| 6.00 | 0.86 | −0.51 |
| 6.10 | 0.29 | −0.52 |
| 6.20 | −0.37 | −0.53 |
| 6.30 | −0.92 | −0.53 |
| 6.40 | −1.27 | −0.51 |
| 6.50 | −1.41 | −0.46 |
| 6.60 | −1.34 | −0.35 |
| 6.70 | −1.11 | −0.22 |
| 6.80 | −0.77 | −0.11 |
| 6.90 | −0.38 | −0.04 |
| 7.00 | −0.06 | −0.03 |
| 7.10 | 0.14 | −0.03 |
| 7.20 | 0.24 | 0.01 |
| 7.30 | 0.30 | 0.10 |
| 7.40 | 0.36 | 0.22 |
| 7.50 | 0.49 | 0.35 |
| 7.60 | 0.76 | 0.51 |
| 7.70 | 1.24 | 0.72 |
| 7.80 | 1.79 | 0.92 |
| 7.90 | 2.17 | 1.05 |
| 8.00 | 2.13 | 1.05 |

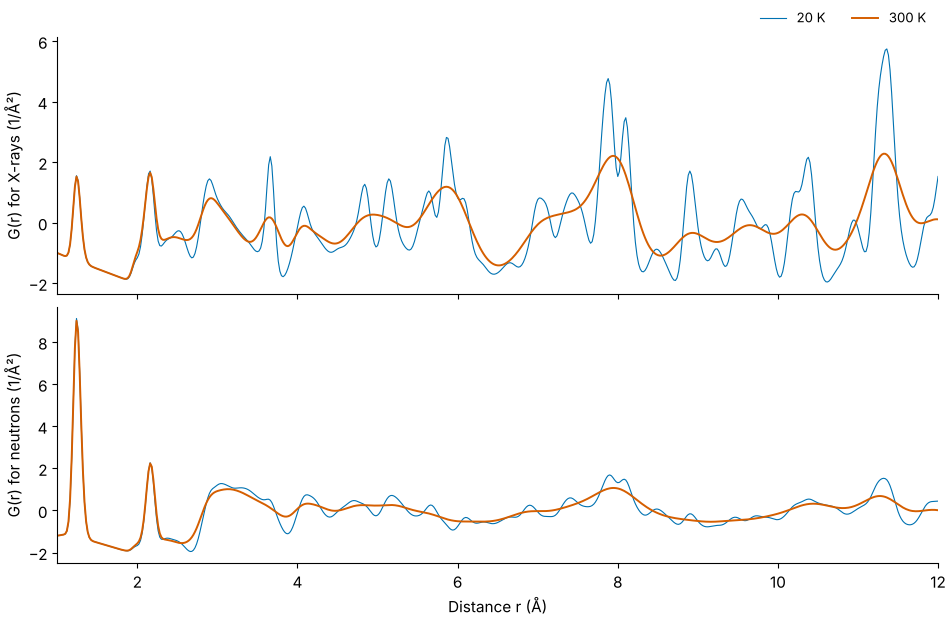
The reduced pair distribution function of S16 at 20 and 300 K, weighted for X-rays and for neutrons. The peaks' widths come from harmonic vibration alone, with no instrument's blur.

#### Kinetic energies and isotopes

An atom's kinetic energy K is half of its share of every mode's energy, and its mean force constant is its mass times its mean square angular frequency. K exceeds the classical 3kT/2 by an amount that, when hot, goes as the force constant over the mass, so among one element's sites the stiffest draws the heavy isotopes most. Modes too soft to count elsewhere are given their classical energy here. For a nominal isotope one unit heavier than the element's mean mass m, whether or not it has one, ln β = (K/kT − 3/2)/(m + 1), to first order in the mass. For the first site below at 300 K that is (162.868/25.852 − 1.5)/(1.01 + 1) = 2390.45×10⁻³. Between two phases at equilibrium the difference of their 1000 ln β is the vibrational part of the fractionation, per thousand. In the heaviest elements the nucleus's size matters more.

| Element | Atoms | Nearest neighbour (Å) | K at 20 K (meV) | K at 300 K | K at 600 K | Force constant (N/m) | 1000 ln β at 300 K | At 600 K |
| --- | --- | --- | --- | --- | --- | --- | --- | --- |
| H | 1 | 0.978 | 160.509 | 162.868 | 176.297 | 265 | 2390.45 | 951.06 |
| H | 1 | 0.972 | 159.625 | 162.768 | 177.647 | 280 | 2388.51 | 964.07 |
| N | 1 | 1.241 | 87.777 | 95.342 | 114.726 | 955 | 145.80 | 47.90 |
| N | 1 | 1.244 | 88.672 | 96.206 | 115.412 | 975 | 148.02 | 48.79 |
| N | 1 | 1.245 | 87.968 | 95.645 | 115.009 | 964 | 146.58 | 48.27 |
| N | 1 | 1.224 | 87.351 | 94.921 | 114.515 | 953 | 144.71 | 47.63 |
| N | 1 | 1.241 | 88.537 | 96.200 | 115.430 | 976 | 148.01 | 48.81 |
| N | 1 | 1.242 | 88.180 | 95.807 | 115.115 | 966 | 147.00 | 48.41 |
| N | 1 | 1.217 | 87.882 | 95.330 | 114.929 | 968 | 145.77 | 48.17 |
| N | 1 | 1.212 | 86.637 | 94.218 | 113.944 | 935 | 142.90 | 46.90 |
| N | 1 | 1.228 | 87.345 | 95.104 | 114.626 | 954 | 145.19 | 47.78 |
| N | 1 | 1.227 | 88.234 | 95.731 | 115.128 | 969 | 146.80 | 48.42 |
| N | 1 | 1.243 | 87.711 | 95.269 | 114.674 | 953 | 145.61 | 47.84 |
| N | 1 | 1.222 | 88.171 | 95.552 | 115.061 | 970 | 146.34 | 48.34 |
| O | 1 | 1.254 | 42.629 | 60.547 | 90.902 | 374 | 49.54 | 15.18 |
| O | 1 | 1.217 | 45.530 | 62.980 | 92.839 | 439 | 55.07 | 17.39 |
| O | 1 | 1.245 | 43.438 | 61.197 | 91.423 | 391 | 51.02 | 15.78 |
| O | 1 | 1.257 | 43.265 | 60.209 | 90.600 | 364 | 48.77 | 14.84 |
| O | 1 | 1.236 | 43.355 | 61.228 | 91.521 | 396 | 51.08 | 15.89 |
| O | 1 | 1.252 | 43.495 | 61.012 | 91.192 | 382 | 50.59 | 15.51 |
| O | 1 | 1.241 | 42.876 | 61.130 | 91.437 | 393 | 50.86 | 15.79 |
| O | 1 | 1.228 | 44.841 | 62.200 | 92.214 | 418 | 53.30 | 16.68 |
| O | 1 | 1.247 | 43.504 | 61.012 | 91.282 | 387 | 50.59 | 15.62 |
| O | 1 | 1.250 | 42.777 | 60.460 | 90.882 | 374 | 49.34 | 15.16 |
| O | 1 | 1.224 | 43.755 | 61.734 | 91.976 | 412 | 52.24 | 16.41 |
| O | 1 | 1.253 | 44.248 | 61.243 | 91.310 | 385 | 51.12 | 15.65 |
| O | 1 | 1.253 | 42.846 | 60.459 | 90.846 | 373 | 49.34 | 15.12 |
| O | 1 | 1.303 | 45.234 | 60.288 | 90.229 | 346 | 48.95 | 14.42 |
| O | 1 | 1.262 | 44.322 | 60.824 | 90.932 | 372 | 50.17 | 15.22 |
| O | 1 | 1.258 | 42.854 | 60.153 | 90.581 | 364 | 48.64 | 14.82 |
| O | 1 | 1.293 | 45.720 | 60.758 | 90.582 | 357 | 50.02 | 14.82 |
| O | 1 | 1.312 | 46.848 | 61.097 | 90.661 | 357 | 50.79 | 14.91 |
| O | 1 | 1.285 | 45.383 | 61.074 | 90.878 | 367 | 50.74 | 15.16 |
| O | 1 | 1.284 | 42.899 | 59.494 | 89.926 | 341 | 47.14 | 14.07 |
| O | 1 | 1.222 | 45.913 | 62.525 | 92.471 | 427 | 54.04 | 16.97 |
| O | 1 | 1.256 | 44.353 | 60.740 | 90.943 | 374 | 49.98 | 15.23 |
| O | 1 | 1.255 | 43.853 | 60.743 | 90.971 | 375 | 49.98 | 15.26 |
| O | 1 | 1.257 | 44.027 | 61.037 | 91.165 | 381 | 50.65 | 15.48 |
| O | 1 | 1.307 | 45.299 | 60.334 | 90.250 | 346 | 49.05 | 14.44 |
| O | 1 | 1.251 | 42.134 | 60.313 | 90.783 | 371 | 49.00 | 15.05 |
| O | 1 | 1.229 | 44.114 | 61.598 | 91.836 | 407 | 51.93 | 16.25 |
| O | 1 | 1.242 | 43.371 | 61.276 | 91.505 | 395 | 51.19 | 15.87 |
| O | 1 | 1.212 | 44.269 | 62.475 | 92.593 | 433 | 53.92 | 17.11 |
| O | 1 | 1.228 | 41.904 | 61.347 | 91.753 | 406 | 51.36 | 16.15 |
| O | 1 | 1.243 | 42.834 | 60.858 | 91.206 | 385 | 50.24 | 15.53 |
| O | 1 | 1.227 | 44.262 | 62.081 | 92.180 | 418 | 53.03 | 16.64 |
| O | 1 | 0.978 | 40.236 | 56.116 | 88.862 | 397 | 39.45 | 12.86 |
| O | 1 | 0.972 | 40.205 | 55.677 | 88.636 | 402 | 38.46 | 12.61 |
| O | 1 | 1.233 | 43.848 | 61.542 | 91.748 | 403 | 51.80 | 16.15 |
| O | 1 | 1.241 | 44.167 | 61.312 | 91.487 | 393 | 51.28 | 15.85 |
| O | 1 | 1.245 | 44.118 | 61.469 | 91.564 | 395 | 51.63 | 15.94 |
| O | 1 | 1.244 | 44.664 | 61.649 | 91.692 | 399 | 52.04 | 16.08 |
| Na | 1 | 2.373 | 13.691 | 40.586 | 78.475 | 34 | 2.92 | 0.74 |
| Na | 1 | 2.305 | 15.634 | 41.232 | 78.809 | 46 | 3.96 | 1.01 |
| Na | 1 | 2.332 | 16.369 | 41.394 | 78.890 | 49 | 4.22 | 1.08 |
| Na | 1 | 2.335 | 16.144 | 41.299 | 78.842 | 47 | 4.06 | 1.04 |
| Na | 1 | 2.328 | 16.543 | 41.459 | 78.924 | 50 | 4.32 | 1.10 |
| Na | 1 | 2.328 | 15.873 | 41.141 | 78.758 | 44 | 3.81 | 0.97 |
| Hg | 1 | 1.977 | 8.111 | 40.126 | 78.277 | 236 | 0.26 | 0.07 |
| Hg | 1 | 2.149 | 7.662 | 39.711 | 78.040 | 156 | 0.18 | 0.05 |
| Hg | 1 | 2.185 | 7.107 | 39.542 | 77.951 | 127 | 0.15 | 0.04 |
| Hg | 1 | 2.080 | 7.664 | 39.803 | 78.093 | 174 | 0.20 | 0.05 |

### Limits

As a test, six supercells were drawn from the harmonic phonons' own distribution of displacements, with zero-point motion. This is the rms force that the harmonic constants miss in them, as a share of the whole, at the first of 100, 300 and 600 K where it passes 40%. The test's supercell is smaller than the phonons', and has harmonic constants of its own. A large share need not shift an element's mean frequency much.

| T (K) | All atoms of S16 | H | N | O | Na | Hg |
| --- | --- | --- | --- | --- | --- | --- |
| 100 | 27% | 43% | 20% | 30% | 31% | 25% |
| 300 | 41% | 46% | 27% | 49% | 48% | 42% |

The motion is harmonic, so the peaks are symmetric. These values have no error bar of their own. With the force constants interpolated between the supercell's own wave vectors, S16 has imaginary modes down to 0.14i THz, which are left out of any sum that meets them. At q = (0, 1/8, 1/8) in the conventional cell's reciprocal axes, interpolation gives 0.14i THz, and a supercell that holds that wave vector gives 0.27 THz. So that mode is an artefact of the interpolation. In S16 41% of the rms force at 300 K isn't harmonic, so its values at that temperature and above are rough. For H in S16 43% of the rms force isn't harmonic at 100 K, so that element's motion is rough from there. No separate long-range electric term is added to the phonons, so the splitting of longitudinal from transverse optical modes is missing at Γ and rough near it. The Na–O shell has no clear end, as the next distance after 2.733 Å is 2.919 Å. The Hg–O shell has no clear end, as the next distance after 2.608 Å is 2.743 Å. A shell ends at the widest gap in its distances that begins within 1.35 times the shortest. For loose contacts a small change of structure can move that end far, so their counts and means can't be compared between polymorphs. The Na–H contacts stop at 3.135 Å, and the next is at 3.815 Å. The Hg–H contacts stop at 2.610 Å, and the next is at 3.805 Å. Neutrons are strongly absorbed by natural Hg, and that absorption is left out. Hydrogen's ln β is rough, since it is first order in a mass that doubles.
